# Simulated properties of Ba2AuF7, polymorph S6

The nominal charges in Ba2AuF7 are Ba +2, Au +3 and F -1. A structure search gave the polymorphs and their orderings their names. “The learned potential” is the interatomic potential of that search. Our DFT code, like VASP, is a plane-wave DFT code. These logs supplement a report on the compound, whose other calculations supply the inputs that aren't derived here.

S6, an ordered state, as relaxed in r²SCAN+rVV10 with no U, in fractional coordinates:
P21/c; a 9.628, b 4.410, c 7.697, α 90.0, β 94.3, γ 90.0
Ba 4e 0.153 0.992 0.849
Au 2d 0.500 0.500 0.000
F 4e 0.695 0.553 0.963
F 2c 0.000 0.500 0.000
F 4e 0.130 0.003 0.180
F 4e 0.558 0.340 0.648
Ba has 10 F at 2.55–2.97 Å; Au has 4 F at 1.94 Å.
By those neighbours, the Ba polyhedra share corners, edges and faces with one another and form sheets; no two Au share an anion. All the bonds between cations and anions together form a three-dimensional network.

A calculation below may use another cell or other axes, or relax the structure again.

## Magnetism of Ba2AuF7, polymorph S6

These runs look for the magnetic ground state. They fix a Hubbard U, try several fillings of the open shells, and go on to compare spin orders where there are any to compare.

Starting structure, polymorph S6, as r²SCAN+rVV10 relaxed it
atoms  volume (Å³ an atom)
20     16.293

Our DFT code, linear response in r²SCAN+U, polymorph S6, in a first state, with U in = Au 4.0 eV, cell repeated 2×1×1
Crystal: 40 atoms, lattice volume = 651.717 Å³
Au (atom 18 and its equivalents): n₀ = 8.8567, χ₀ = -0.1182 eV⁻¹, χ = -0.0846 eV⁻¹, U = 3.365 eV

U by element, polymorph S6. The U used comes from the state before the last search, as the mean over that element's sites, and the last column is how far it moves when recalculated in that search's lowest state
element  U used (eV)  from             change (eV)
Au       3.37         linear response  no usable value

Occupation-matrix control in r²SCAN+U, polymorph S6, Au with 8 electrons: 12 of 12 starts converged, and the lowest 12 end within 1 meV an ion of each other
above lowest (eV an ion)  gap (eV)  moments (μB)
0.0000                    2.52      Au +0.00,+0.00

Our DFT code, U-ramping in r²SCAN+U, polymorph S6 (some columns)
ramp step   1: up U = 0.0000 eV  F+E_penalty+E_count = -61541.42608877 eV  (n_scf = 20, accepted)
ramp step   2: up U = 0.2500 eV  F+E_penalty+E_count = -61541.26333820 eV  (n_scf = 8, accepted)
ramp step   3: up U = 0.5000 eV  F+E_penalty+E_count = -61541.10126347 eV  (n_scf = 8, accepted)
ramp step   4: up U = 1.0000 eV  F+E_penalty+E_count = -61540.77907874 eV  (n_scf = 9, accepted)
ramp step   5: up U = 1.5000 eV  F+E_penalty+E_count = -61540.45941226 eV  (n_scf = 9, accepted)
ramp step   6: up U = 2.2500 eV  F+E_penalty+E_count = -61539.98437971 eV  (n_scf = 9, accepted)
ramp step   7: up U = 3.0000 eV  F+E_penalty+E_count = -61539.51437818 eV  (n_scf = 9, accepted)
ramp step   8: up U = 3.3700 eV  F+E_penalty+E_count = -61539.28425670 eV  (n_scf = 8, accepted)

The routes to the ground state at that U, polymorph S6. Each is named for its start, which the run is free to leave. The fillings tried have the nominal charge's count of electrons, or one within an electron of it. Where none of them beat the state that the search began with, an element's lowest filling is that state's
route                          E (eV)        gap (eV)  moments (μB)
lowest of all                  -61539.28426  2.524     Au -0.00,-0.00
each element's lowest filling  -61539.28426  2.524     Au +0.00,+0.00
Our code's search              -61539.28426  2.524     Au +0.00,+0.00
U-ramping                      -61539.28426  2.524     Au -0.00,-0.00

### Limits

An order is the lowest only among the collinear ones that were tried, and on the one state of the open shells that they started from. Any temperature is for classical spins with fitted couplings. For an open f shell that isn't half filled, those leave out the shell's large anisotropy, and the temperature is no prediction.

## Charges and bonding of Ba2AuF7 in polymorph S6

It is one ordered structure, in space group P21/c.

Bader's analysis divides space at the surfaces across which the electron density has no gradient, so that each nucleus has a basin. The basins were found in the density of all electrons, rebuilt from the projector-augmented waves, with the weights of Yu and Trinkle in critic2. The smooth valence density was then added up in them, since a grid can't resolve the cusps at the nuclei.

The cell has 20 atoms, and these vectors in Å, which fix the axes x, y and z and all fractional coordinates: a₁ = (0.0000, 4.4096, 0.0000); a₂ = (-0.5696, 0.0000, 7.6762); a₃ = (9.6277, 0.0000, -0.0120). The density is that of r²SCAN+rVV10 in VASP at 600 eV, on a 5×3×3 mesh of k-points, and is tabulated on a grid of 64×120×144 points.

```
       N       E                     dE             d eps       ncg     rms          rms(c)
DAV:   1    -0.308780539649E+03   -0.30878E+03   -0.42171E+00  5110   0.195E+01    0.919E+00
DAV:   2    -0.308757363287E+03    0.23176E-01   -0.32299E-01  5720   0.779E+00    0.428E+00
DAV:   3    -0.308755677148E+03    0.16861E-02   -0.76049E-02  5720   0.196E+00    0.135E+00
DAV:   4    -0.308755042303E+03    0.63484E-03   -0.99996E-03  5720   0.111E+00    0.444E-01
DAV:   5    -0.308755080454E+03   -0.38151E-04   -0.13310E-03  6088   0.319E-01    0.823E-02
DAV:   6    -0.308755093840E+03   -0.13386E-04   -0.27144E-04  5448   0.139E-01    0.229E-02
DAV:   7    -0.308755096434E+03   -0.25939E-05   -0.22758E-05  2832   0.458E-02
   1 F= -.30875510E+03 E0= -.30875510E+03  d E =-.355074E-15
```

This is critic2's table, with the atoms in order of atomic number. Volumes are in bohr³, each of 0.14818 Å³. The last column has the valence electrons in each basin, and the columns cp, ncp and mult, which label the sites, aren't used. Nor are Pop and Lap, the sums of the whole density and its Laplacian, which the cusps spoil.

```
* Integrated atomic properties
# Integrable properties 1 to 4
# Id   cp   ncp   Name  Z   mult     Volume            Pop             Lap          electrons
  1    1    1      F    9   --   9.44260262E+01  9.56258432E+00  4.85524269E+02  7.61697087E+00
  2    2    1      F    9   --   9.44260262E+01  9.56258432E+00  4.85524256E+02  7.61697087E+00
  3    3    1      F    9   --   9.44260262E+01  9.56258432E+00  4.85524257E+02  7.61697087E+00
  4    4    1      F    9   --   9.44260262E+01  9.56258432E+00  4.85524269E+02  7.61697087E+00
  5    5    2      F    9   --   9.60390265E+01  1.03544250E+01 -1.76225720E+02  7.84826836E+00
  6    6    2      F    9   --   9.60390265E+01  1.03544250E+01 -1.76225719E+02  7.84826836E+00
  7    7    3      F    9   --   9.48214906E+01  9.80055371E+00 -1.25779877E+00  7.83880717E+00
  8    8    3      F    9   --   9.48214906E+01  9.80055371E+00 -1.25779879E+00  7.83880717E+00
  9    9    3      F    9   --   9.48214906E+01  9.80055371E+00 -1.25779877E+00  7.83880717E+00
  10   10   3      F    9   --   9.48214906E+01  9.80055371E+00 -1.25779879E+00  7.83880717E+00
  11   11   4      F    9   --   9.89353133E+01  9.55490197E+00 -4.09561739E+01  7.60108518E+00
  12   12   4      F    9   --   9.89353133E+01  9.55490197E+00 -4.09561740E+01  7.60108518E+00
  13   13   4      F    9   --   9.89353133E+01  9.55490197E+00 -4.09561739E+01  7.60108518E+00
  14   14   4      F    9   --   9.89353133E+01  9.55490197E+00 -4.09561739E+01  7.60108518E+00
  15   15   5      Ba   56  --   1.53515166E+02  5.28007145E+01  1.30030515E+01  8.27797572E+00
  16   16   5      Ba   56  --   1.53515166E+02  5.28007145E+01  1.30030514E+01  8.27797572E+00
  17   17   5      Ba   56  --   1.53515166E+02  5.28007145E+01  1.30030515E+01  8.27797572E+00
  18   18   5      Ba   56  --   1.53515166E+02  5.28007145E+01  1.30030514E+01  8.27797572E+00
  19   19   6      Au   79  --   1.20065152E+02  4.15701052E+03 -7.36400964E+02  1.74820546E+01
  20   20   6      Au   79  --   1.20065152E+02  4.15701052E+03 -7.36400964E+02  1.74820546E+01
------------------------------------------------------------------------------------------------
  Sum                            2.19900034E+03  8.66160490E+03  2.79442247E-10  1.76000002E+02
```

critic2 took 2.8 s, reading the grids included, with 16 threads (AMD EPYC).

The basins hold 176.000 of the cell's 176 valence electrons, and fill 325.86 of its 325.86 Å³. An atom's charge is the valence count that the calculation gives it, less the electrons N in its basin. Its radius is that of a sphere of the basin's volume.

| Site | Atoms | Fractional position | Valence | N | Charge (e) | Volume (Å³) | Radius (Å) |
| --- | --- | --- | --- | --- | --- | --- | --- |
| Ba | 4 | 0.992 0.849 0.153 | 10 | 8.278 | +1.722 | 22.75 | 1.76 |
| Au | 2 | 0.500 0.000 0.500 | 19 | 17.482 | +1.518 | 17.79 | 1.62 |
| F1 | 4 | 0.553 0.963 0.695 | 7 | 7.617 | -0.617 | 13.99 | 1.49 |
| F2 | 2 | 0.500 0.000 0.000 | 7 | 7.848 | -0.848 | 14.23 | 1.50 |
| F3 | 4 | 0.003 0.180 0.130 | 7 | 7.839 | -0.839 | 14.05 | 1.50 |
| F4 | 4 | 0.340 0.648 0.558 | 7 | 7.601 | -0.601 | 14.66 | 1.52 |

For an error bar the charges were found again in r²SCAN with lighter settings: 500 eV, a 3×2×2 mesh, a grid of 54×96×120 points and no rVV10.

```
* Integrated atomic properties
# Integrable properties 1 to 4
# Id   cp   ncp   Name  Z   mult     Volume            Pop             Lap          electrons
  1    1    1      F    9   --   9.43703178E+01  9.51680356E+00 -1.77002747E+03  7.61566949E+00
  2    2    1      F    9   --   9.43703178E+01  9.51680356E+00 -1.77002747E+03  7.61566949E+00
  3    3    1      F    9   --   9.43703178E+01  9.51680356E+00 -1.77002746E+03  7.61566949E+00
  4    4    1      F    9   --   9.43703178E+01  9.51680356E+00 -1.77002747E+03  7.61566949E+00
  5    5    2      F    9   --   9.60627341E+01  1.08762429E+01  9.70633933E+01  7.84873331E+00
  6    6    2      F    9   --   9.60627341E+01  1.08762429E+01  9.70633962E+01  7.84873331E+00
  7    7    3      F    9   --   9.43897002E+01  9.76695790E+00  7.44554398E+00  7.83874061E+00
  8    8    3      F    9   --   9.43897002E+01  9.76695790E+00  7.44554443E+00  7.83874061E+00
  9    9    3      F    9   --   9.43897002E+01  9.76695790E+00  7.44554398E+00  7.83874061E+00
  10   10   3      F    9   --   9.43897002E+01  9.76695790E+00  7.44554460E+00  7.83874061E+00
  11   11   4      F    9   --   9.88059160E+01  9.64463412E+00 -3.81794459E+02  7.59981096E+00
  12   12   4      F    9   --   9.88059160E+01  9.64463412E+00 -3.81794450E+02  7.59981096E+00
  13   13   4      F    9   --   9.88059160E+01  9.64463412E+00 -3.81794460E+02  7.59981096E+00
  14   14   4      F    9   --   9.88059160E+01  9.64463412E+00 -3.81794453E+02  7.59981096E+00
  15   15   5      Ba   56  --   1.54201306E+02  4.94048194E+01  8.03986092E+00  8.27974833E+00
  16   16   5      Ba   56  --   1.54201306E+02  4.94048194E+01  8.03986074E+00  8.27974833E+00
  17   17   5      Ba   56  --   1.54201306E+02  4.94048194E+01  8.03986091E+00  8.27974833E+00
  18   18   5      Ba   56  --   1.54201306E+02  4.94048194E+01  8.03986051E+00  8.27974833E+00
  19   19   6      Au   79  --   1.19902957E+02  7.33562685E+03  4.17560965E+03  1.74833373E+01
  20   20   6      Au   79  --   1.19902957E+02  7.33562687E+03  4.17560964E+03  1.74833373E+01
------------------------------------------------------------------------------------------------
  Sum                            2.19900034E+03  1.50063391E+04 -8.72387318E-09  1.76000019E+02
```

critic2 took 1.5 s, reading the grids included, with 16 threads (AMD EPYC).

Then they were found with those settings in the hybrid HSE06.

```
       N       E                     dE             d eps       ncg     rms          rms(c)
DAV:   1    -0.120080235932E+03   -0.12008E+03   -0.40745E+00  2388   0.148E+01    0.955E+00
DAV:   2    -0.120128008710E+03   -0.47773E-01   -0.26979E-01  2864   0.483E+00    0.859E+00
DAV:   3    -0.120126932474E+03    0.10762E-02   -0.23172E-02  2600   0.152E+00    0.685E+00
DAV:   4    -0.120125551622E+03    0.13809E-02   -0.99831E-04  1052   0.688E-01    0.550E+00
DAV:   5    -0.120124999765E+03    0.55186E-03   -0.26120E-03  1376   0.426E-01    0.421E+00
DAV:   6    -0.120124759616E+03    0.24015E-03   -0.14772E-03  1082   0.375E-01    0.301E+00
DAV:   7    -0.120124593491E+03    0.16613E-03   -0.59042E-04   922   0.302E-01    0.222E+00
DAV:   8    -0.120124507174E+03    0.86317E-04   -0.46615E-04   892   0.290E-01    0.166E+00
DAV:   9    -0.120124474570E+03    0.32604E-04   -0.46317E-04   888   0.258E-01    0.122E+00
DAV:  10    -0.120124467366E+03    0.72038E-05   -0.40853E-04   876   0.261E-01    0.945E-01
DAV:  11    -0.120124475019E+03   -0.76534E-05   -0.36177E-04   874   0.222E-01    0.672E-01
DAV:  12    -0.120124486123E+03   -0.11104E-04   -0.28534E-04   866   0.223E-01    0.537E-01
DAV:  13    -0.120124499967E+03   -0.13844E-04   -0.24381E-04   864   0.178E-01    0.373E-01
DAV:  14    -0.120124512827E+03   -0.12860E-04   -0.18586E-04   846   0.181E-01
   1 F= -.12012451E+03 E0= -.12012451E+03  d E =-.236823E-17
```

```
* Integrated atomic properties
# Integrable properties 1 to 4
# Id   cp   ncp   Name  Z   mult     Volume            Pop             Lap          electrons
  1    1    1      F    9   --   9.47590224E+01  9.52975242E+00 -1.70382329E+03  7.62881011E+00
  2    2    1      F    9   --   9.47590259E+01  9.52975245E+00 -1.70382200E+03  7.62881013E+00
  3    3    1      F    9   --   9.47590210E+01  9.52975251E+00 -1.70382245E+03  7.62881014E+00
  4    4    1      F    9   --   9.47590262E+01  9.52975242E+00 -1.70382260E+03  7.62881009E+00
  5    5    2      F    9   --   9.63915963E+01  1.08893364E+01  7.44150930E+01  7.86098860E+00
  6    6    2      F    9   --   9.63915939E+01  1.08893363E+01  7.44140997E+01  7.86098885E+00
  7    7    3      F    9   --   9.47319021E+01  9.77836841E+00  6.38364034E+00  7.84933317E+00
  8    8    3      F    9   --   9.47319011E+01  9.77836847E+00  6.38356073E+00  7.84933321E+00
  9    9    3      F    9   --   9.47319086E+01  9.77836839E+00  6.38358269E+00  7.84933322E+00
  10   10   3      F    9   --   9.47319100E+01  9.77836844E+00  6.38345626E+00  7.84933324E+00
  11   11   4      F    9   --   9.94130036E+01  9.65957851E+00 -4.64956347E+02  7.61556650E+00
  12   12   4      F    9   --   9.94130073E+01  9.65957852E+00 -4.64955437E+02  7.61556656E+00
  13   13   4      F    9   --   9.94130045E+01  9.65957855E+00 -4.64956228E+02  7.61556652E+00
  14   14   4      F    9   --   9.94130075E+01  9.65957849E+00 -4.64956761E+02  7.61556650E+00
  15   15   5      Ba   56  --   1.53452151E+02  4.93853140E+01  1.29263402E+01  8.25969021E+00
  16   16   5      Ba   56  --   1.53452154E+02  4.93853140E+01  1.29263486E+01  8.25969024E+00
  17   17   5      Ba   56  --   1.53452152E+02  4.93853141E+01  1.29263836E+01  8.25969021E+00
  18   18   5      Ba   56  --   1.53452157E+02  4.93853140E+01  1.29263377E+01  8.25969020E+00
  19   19   6      Au   79  --   1.18396397E+02  7.33553986E+03  4.22452351E+03  1.74322206E+01
  20   20   6      Au   79  --   1.18396402E+02  7.33553988E+03  4.22452277E+03  1.74322205E+01
------------------------------------------------------------------------------------------------
  Sum                            2.19900034E+03  1.50062705E+04 -2.76395440E-09  1.76000019E+02
```

The error bar is the root of the sum of the squares of the two changes in each element's mean. It covers the settings and the choice between these two functionals, and not the choice of how to divide space.

| Element | First run (e) | Lighter settings (e) | HSE06 (e) | ± |
| --- | --- | --- | --- | --- |
| Ba | +1.722 | +1.720 | +1.740 | 0.020 |
| Au | +1.518 | +1.517 | +1.568 | 0.051 |
| F | -0.709 | -0.708 | -0.721 | 0.013 |

Hirshfeld's rule divides space otherwise. It shares the density at each point among the atoms in proportion to their free, neutral densities, and usually gives smaller charges. Here it was applied to the smooth valence density of the first run.

```
* Integrated atomic properties
# Integrable properties 1 to 4
# Id   cp   ncp   Name  Z   mult     Volume            Pop             Lap          electrons
  1    1    1      F    9   --   6.27495231E+01  9.09050435E+00 -2.09860552E+00  7.14330610E+00
  2    2    1      F    9   --   6.27495231E+01  9.09050435E+00 -2.09860552E+00  7.14330610E+00
  3    3    1      F    9   --   6.27495231E+01  9.09050435E+00 -2.09860551E+00  7.14330610E+00
  4    4    1      F    9   --   6.27495231E+01  9.09050435E+00 -2.09860552E+00  7.14330610E+00
  5    5    2      F    9   --   6.16362870E+01  9.76174466E+00 -2.57644857E+00  7.25572729E+00
  6    6    2      F    9   --   6.16362870E+01  9.76174466E+00 -2.57644857E+00  7.25572729E+00
  7    7    3      F    9   --   6.01590897E+01  9.24068519E+00 -2.45438107E+00  7.27806193E+00
  8    8    3      F    9   --   6.01590897E+01  9.24068519E+00 -2.45438107E+00  7.27806193E+00
  9    9    3      F    9   --   6.01590897E+01  9.24068519E+00 -2.45438107E+00  7.27806193E+00
  10   10   3      F    9   --   6.01590897E+01  9.24068519E+00 -2.45438107E+00  7.27806193E+00
  11   11   4      F    9   --   6.86029565E+01  9.15888604E+00 -1.72213135E+00  7.20344815E+00
  12   12   4      F    9   --   6.86029565E+01  9.15888604E+00 -1.72213135E+00  7.20344815E+00
  13   13   4      F    9   --   6.86029565E+01  9.15888604E+00 -1.72213135E+00  7.20344815E+00
  14   14   4      F    9   --   6.86029565E+01  9.15888604E+00 -1.72213135E+00  7.20344815E+00
  15   15   5      Ba   56  --   2.49348033E+02  5.41187477E+01  5.93842467E+00  9.59539367E+00
  16   16   5      Ba   56  --   2.49348033E+02  5.41187477E+01  5.93842467E+00  9.59539367E+00
  17   17   5      Ba   56  --   2.49348033E+02  5.41187477E+01  5.93842467E+00  9.59539367E+00
  18   18   5      Ba   56  --   2.49348033E+02  5.41187477E+01  5.93842467E+00  9.59539367E+00
  19   19   6      Au   79  --   1.56144680E+02  4.15782306E+03  3.24983517E+00  1.83038538E+01
  20   20   6      Au   79  --   1.56144680E+02  4.15782306E+03  3.24983517E+00  1.83038538E+01
------------------------------------------------------------------------------------------------
  Sum                            2.19900034E+03  8.66160490E+03  1.35018519E-07  1.76000002E+02
```

critic2 took 7.6 s, reading the grids included, with 16 threads (AMD EPYC).

| Element | Valence | Mean N | Hirshfeld charge (e) | Bader charge (e) |
| --- | --- | --- | --- | --- |
| Ba | 10 | 9.595 | +0.405 | +1.722 |
| Au | 19 | 18.304 | +0.696 | +1.518 |
| F | 7 | 7.215 | -0.215 | -0.709 |

The nominal charges are oxidation states that were assumed with the composition, and not calculated, so they need not be this structure's. Against them the mean Bader charges are Ba +1.72 for +2 (86%), Au +1.52 for +3 (51%) and F -0.71 for -1 (71%).

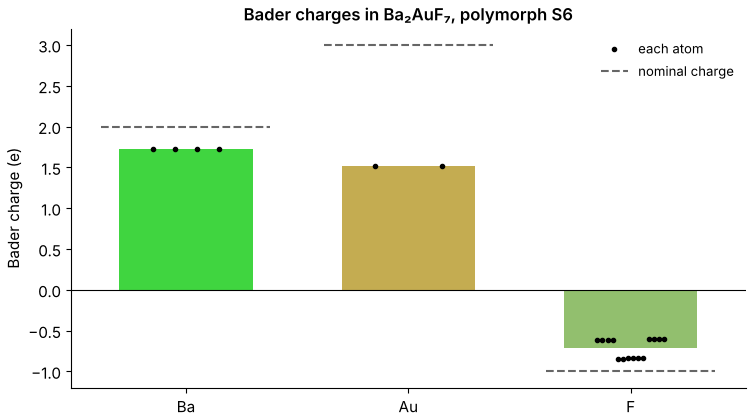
The Bader charge of each atom (dots) and each element's mean (bars), with the assumed nominal charges (dashed).

Neighbours are pairs with no third atom in the sphere that they span, and within 1.2 times either atom's nearest distance, with each distance scaled by the two covalent radii. A contact with under a fifth of the density of the densest one between the same elements is left out, as is one whose line dips twice. Along each pair's straight line the density of all electrons was interpolated, and its least value found. That lies close to the bond critical point of an unbent bond. It is low where closed shells touch, and higher where electrons are shared. Its place divides the distance into two radii.

| Pair | Distance (Å) | In the cell | Least density (e/Å³) | First radius (Å) | Second radius (Å) |
| --- | --- | --- | --- | --- | --- |
| Au–F4 | 1.937 | 4 | 0.924 | 1.03 | 0.91 |
| Au–F1 | 1.938 | 4 | 0.916 | 1.03 | 0.91 |
| Ba–F3 | 2.546 | 4 | 0.261 | 1.40 | 1.15 |
| Ba–F3 | 2.574 | 4 | 0.245 | 1.42 | 1.16 |
| Ba–F3 | 2.578 | 4 | 0.242 | 1.42 | 1.16 |
| Ba–F3 | 2.717 | 4 | 0.180 | 1.49 | 1.22 |
| Ba–F1 | 2.814 | 4 | 0.135 | 1.58 | 1.24 |
| Ba–F4 | 2.858 | 4 | 0.125 | 1.57 | 1.29 |
| Ba–F1 | 2.913 | 4 | 0.104 | 1.63 | 1.28 |
| Ba–F2 | 2.915 | 4 | 0.117 | 1.60 | 1.31 |
| Ba–F2 | 2.965 | 4 | 0.105 | 1.63 | 1.33 |
| Ba–F2 | 2.967 | 4 | 0.104 | 1.63 | 1.34 |
| Ba–F1 | 3.113 | 4 | 0.069 | 1.71 | 1.40 |

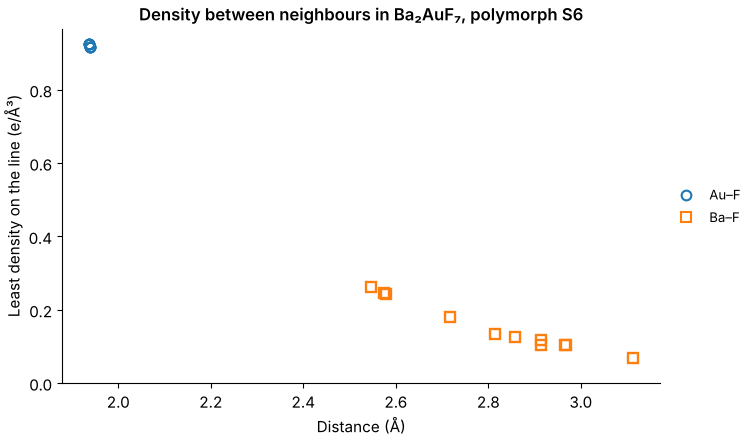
The least electron density on the straight line between each pair of neighbours, against their distance.

This is the density in e/Å³ along the densest contact of each pair of elements, against the share of the way from the first atom to the second.

| Share | Au–F, 1.94 Å | Ba–F, 2.55 Å |
| --- | --- | --- |
| 0.15 | 94.8 | 31.6 |
| 0.20 | 27.1 | 9.57 |
| 0.25 | 12.7 | 3.48 |
| 0.30 | 6.76 | 1.92 |
| 0.35 | 3.59 | 1.22 |
| 0.40 | 2 | 0.76 |
| 0.45 | 1.26 | 0.47 |
| 0.50 | 0.966 | 0.312 |
| 0.55 | 0.939 | 0.261 |
| 0.60 | 1.12 | 0.308 |
| 0.65 | 1.56 | 0.476 |
| 0.70 | 2.34 | 0.866 |
| 0.75 | 3.67 | 1.7 |
| 0.80 | 5.79 | 3.38 |
| 0.85 | 8.72 | 6.61 |

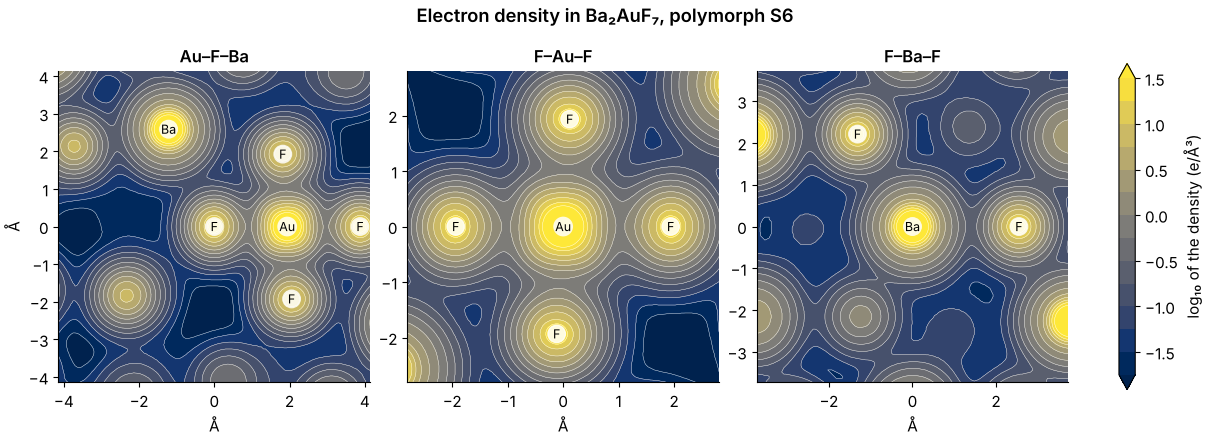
The density of all electrons in planes through Au–F–Ba, F–Au–F and F–Ba–F, with contours a quarter of a decade apart. Atoms within 0.35 Å of a plane are labelled.

The electron localisation function, ELF, is near 1 where electrons pair, 0.5 in a uniform gas, and near 0 between closed shells. It was found from the smooth valence orbitals on a grid of 28×48×60 points, so it is only qualitative near a nucleus, and means nothing inside the cores. These are its values along the same lines.

| Share | Au–F | Ba–F |
| --- | --- | --- |
| 0.25 | 0.55 | 0.86 |
| 0.30 | 0.47 | 0.89 |
| 0.35 | 0.36 | 0.88 |
| 0.40 | 0.24 | 0.80 |
| 0.45 | 0.17 | 0.52 |
| 0.50 | 0.17 | 0.19 |
| 0.55 | 0.29 | 0.09 |
| 0.60 | 0.53 | 0.17 |
| 0.65 | 0.72 | 0.44 |
| 0.70 | 0.78 | 0.72 |
| 0.75 | 0.76 | 0.82 |

| Pair | Mean ELF where the density is least |
| --- | --- |
| Au–F | 0.23 |
| Ba–F | 0.05 |

Its maxima above 0.6 that lie over 0.45 Å from every nucleus mark bonding pairs, lone pairs, or the closed outer shell of an anion or a cation. One this close to a heavy atom can lie inside its core. In a void with almost no density the function is unreliable. Those over 0.5 Å beyond the nearest atom's covalent radius aren't listed. This is the highest beside each site.

| Nearest site | ELF | Fractional position | Distance (Å) | Next nearest | Its distance (Å) |
| --- | --- | --- | --- | --- | --- |
| Ba | 0.92 | 0.321 0.604 0.833 | 0.84 | F3 | 2.20 |
| F4 | 0.86 | 0.929 0.875 0.483 | 0.58 | Au | 2.12 |
| F1 | 0.86 | 0.893 0.396 0.700 | 0.57 | Au | 2.19 |
| F3 | 0.84 | 0.893 0.792 0.850 | 0.54 | Ba | 2.07 |
| F2 | 0.84 | 0.500 0.938 0.967 | 0.56 | Ba | 2.41 |
| Au | 0.69 | 0.071 0.542 0.467 | 0.57 | F1 | 1.56 |

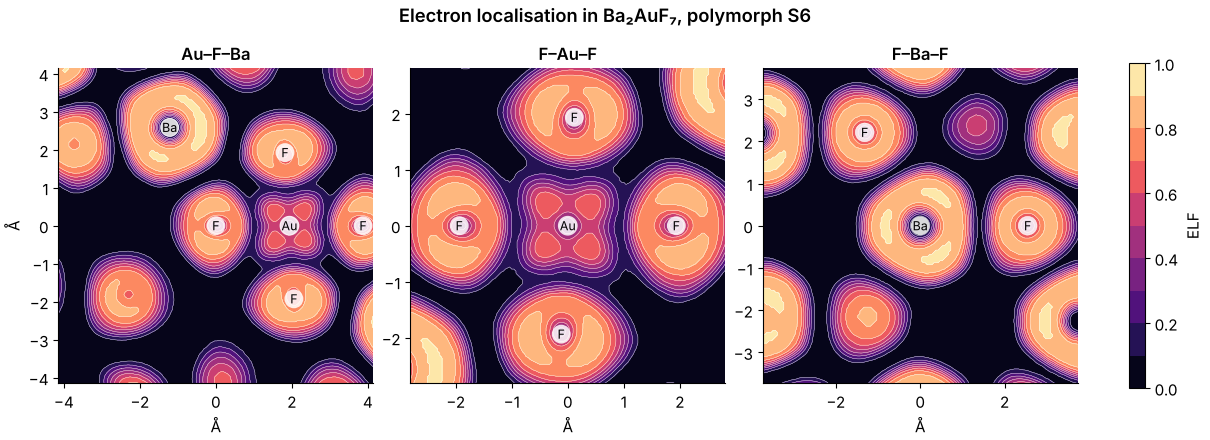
The electron localisation function of the valence electrons in planes through Au–F–Ba, F–Au–F and F–Ba–F. Atoms within 0.35 Å of a plane are labelled, and values inside their cores mean nothing. Any specks or ragged edges where the density is low are numerical noise.

VASP averages an electron's electrostatic energy in the smooth density over a small sphere round each nucleus. Between atoms of one element, a lower energy tends to bind the core electrons more tightly. It isn't a core level, which also feels exchange and correlation, and the true shape of the atom's own shells inside its sphere. So calculated core levels can split by more or less. These are VASP's values in eV, with the atoms in order of atomic number.

```
 average (electrostatic) potential at core
       1-120.1619       2-120.1619       3-120.1619       4-120.1619       5-117.0330
       6-117.0330       7-117.9722       8-117.9722       9-117.9722      10-117.9722
      11-119.8463      12-119.8463      13-119.8463      14-119.8463      15 -87.6236
      16 -87.6236      17 -87.6236      18 -87.6236      19 -98.8106      20 -98.8106
```

| Site | Energy at the core (eV) | Below the element's mean (eV) | Madelung potential of the Bader charges (V) | Of the nominal charges (V) |
| --- | --- | --- | --- | --- |
| Ba | -87.624 | 0.00 | -15.05 | -18.83 |
| Au | -98.811 | 0.00 | -15.23 | -26.81 |
| F1 | -120.162 | +1.16 | +6.72 | +11.91 |
| F2 | -117.033 | -1.97 | +6.58 | +6.07 |
| F3 | -117.972 | -1.03 | +8.07 | +8.22 |
| F4 | -119.846 | +0.85 | +6.61 | +13.40 |

The Madelung potentials are Ewald sums over point charges at the other nuclei. A higher one binds electrons more tightly, but it leaves out the atom's own charge and the shapes of its neighbours, so it need not follow small shifts. Their energy, E = ½ Σ qV, is -5.52 eV per atom with the Bader charges and -11.44 with the nominal ones.

## Thermal expansion and heat capacity of polymorph S6

The phonons here are calculated in the learned interatomic potential that was used for the structure search.

A harmonic crystal doesn't expand. A real one does because its frequencies change with strain, so that straining it can lower the phonons' free energy at the cost of some elastic energy. Two routes are taken. The first expands to first order about the static structure, which gives every direction. The second finds the least of the free energy over several volumes, which also gives the bulk modulus against temperature, but it keeps the static shape of the cell at each volume. Neither includes the change of frequency that the phonons' own amplitudes bring.

### Polymorph S6

The structure (P2_1/c, 20 atoms) was taken from DFT and relaxed again in the learned potential, since phonons need a structure at rest in the forces that are used. Its volume went from 16.293 to 16.408 Å³ per atom, a change of 0.7%, and the furthest that an atom moved within the cell was 0.143 Å. The conventional cell is then a = 9.716, b = 4.466 and c = 7.583 Å, with α = 90.0°, β = 94.3° and γ = 90.0°.

The force constants come from moving each of the 20 atoms of the primitive cell by ±0.02 Å along three axes, in a supercell of 340 atoms whose shortest repeat is 18.5 Å. On a mesh of 14×8×6 wave vectors, which avoids Γ, the frequencies reach 19.30 THz and average 6.82 THz. The lowest is 0.10 THz, so none is imaginary.

The mesh's modes are spread as follows, per atom of the crystal. Each mode is divided among the elements by their shares of its kinetic energy.

| Frequency (THz) | All | F | Ba | Au |
| --- | --- | --- | --- | --- |
| 0.00 to 0.64 | 0.0134 | 0.0036 | 0.0058 | 0.0040 |
| 0.64 to 1.29 | 0.1634 | 0.0528 | 0.0572 | 0.0534 |
| 1.29 to 1.93 | 0.2371 | 0.0759 | 0.0897 | 0.0715 |
| 1.93 to 2.57 | 0.2725 | 0.0887 | 0.1115 | 0.0722 |
| 2.57 to 3.22 | 0.2262 | 0.0929 | 0.1118 | 0.0215 |
| 3.22 to 3.86 | 0.0744 | 0.0407 | 0.0307 | 0.0030 |
| 3.86 to 4.50 | 0.1769 | 0.1034 | 0.0720 | 0.0016 |
| 4.50 to 5.15 | 0.2470 | 0.1739 | 0.0716 | 0.0015 |
| 5.15 to 5.79 | 0.1320 | 0.1102 | 0.0208 | 0.0010 |
| 5.79 to 6.43 | 0.0760 | 0.0698 | 0.0045 | 0.0017 |
| 6.43 to 7.08 | 0.1789 | 0.1702 | 0.0044 | 0.0043 |
| 7.08 to 7.72 | 0.2022 | 0.1905 | 0.0024 | 0.0093 |
| 7.72 to 8.36 | 0.1829 | 0.1633 | 0.0010 | 0.0186 |
| 8.36 to 9.01 | 0.1606 | 0.1521 | 0.0066 | 0.0018 |
| 9.01 to 9.65 | 0.0750 | 0.0715 | 0.0034 | 0.0001 |
| 9.65 to 10.30 | 0.1271 | 0.1230 | 0.0038 | 0.0003 |
| 10.30 to 10.94 | 0.0545 | 0.0516 | 0.0027 | 0.0002 |
| 16.73 to 17.37 | 0.1000 | 0.0999 | 0.0000 | 0.0001 |
| 17.37 to 18.02 | 0.1079 | 0.1026 | 0.0000 | 0.0053 |
| 18.02 to 18.66 | 0.1699 | 0.1449 | 0.0001 | 0.0249 |
| 18.66 to 19.30 | 0.0222 | 0.0185 | 0.0000 | 0.0036 |

#### Heat capacity and entropy

With x = hν/kT, a mode adds k·x²eˣ/(eˣ − 1)² to the heat capacity, k[x/(eˣ − 1) − ln(1 − e⁻ˣ)] to the entropy, and hν/2 + kT ln(1 − e⁻ˣ) to the free energy. These are averaged over the mesh, and given per atom. The mean square frequency is 72.48 THz², which corresponds to a Debye temperature of (h/k)·√(5⟨ν²⟩/3) = 527 K.

| T (K) | Free energy (meV) | Energy (meV) | Entropy (k) | Cv (k) | Cv (J/(g K)) |
| --- | --- | --- | --- | --- | --- |
| 0 | 42.33 | 42.33 | 0.0000 | 0.0000 | 0.0000 |
| 30 | 42.13 | 42.76 | 0.2429 | 0.4630 | 0.0637 |
| 40 | 41.85 | 43.25 | 0.4049 | 0.6705 | 0.0922 |
| 50 | 41.43 | 43.91 | 0.5755 | 0.8634 | 0.1187 |
| 75 | 39.72 | 46.24 | 1.0087 | 1.2876 | 0.1771 |
| 100 | 37.10 | 49.39 | 1.4271 | 1.6222 | 0.2231 |
| 125 | 33.60 | 53.17 | 1.8177 | 1.8764 | 0.2580 |
| 150 | 29.29 | 57.44 | 2.1777 | 2.0708 | 0.2848 |
| 200 | 18.50 | 66.99 | 2.8137 | 2.3426 | 0.3222 |
| 250 | 5.17 | 77.49 | 3.3566 | 2.5177 | 0.3462 |
| 300 | −10.32 | 88.60 | 3.8267 | 2.6349 | 0.3623 |
| 350 | −27.72 | 100.14 | 4.2393 | 2.7161 | 0.3735 |
| 400 | −46.79 | 111.97 | 4.6060 | 2.7739 | 0.3815 |
| 450 | −67.36 | 124.02 | 4.9352 | 2.8163 | 0.3873 |
| 500 | −89.27 | 136.23 | 5.2337 | 2.8481 | 0.3917 |
| 600 | −136.69 | 160.97 | 5.7571 | 2.8915 | 0.3976 |
| 700 | −188.28 | 186.02 | 6.2051 | 2.9189 | 0.4014 |
| 800 | −243.47 | 211.25 | 6.5961 | 2.9372 | 0.4039 |
| 900 | −301.84 | 236.62 | 6.9428 | 2.9500 | 0.4057 |
| 1000 | −363.03 | 262.09 | 7.2542 | 2.9593 | 0.4070 |

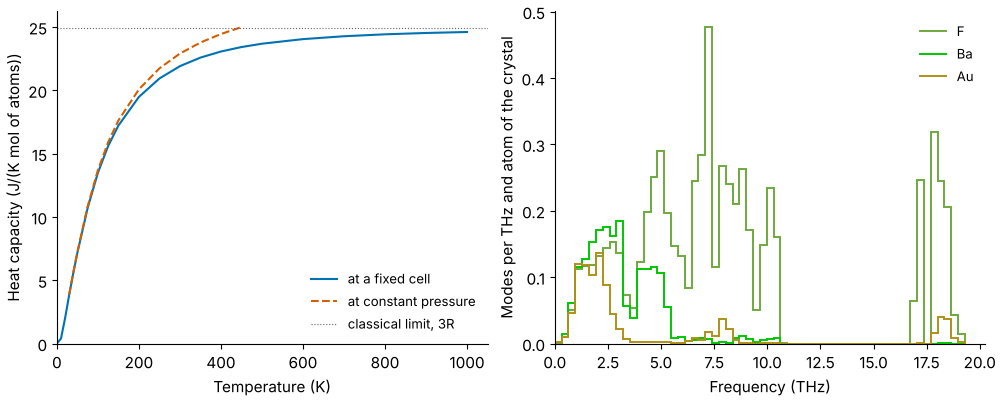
The lattice's heat capacity in S6 (left), and the density of the phonons from which it comes, divided among the elements by their shares of each mode's kinetic energy (right). The curve at constant pressure ends before the strain from warming passes 1.7% in the mean or 3% in one direction.

#### Stiffness

The cell was strained by ±0.6% in each of the six Voigt directions, with shears as engineering strains, and its atoms were relaxed each time. x, y and z are the Cartesian axes in which the conventional cell's unit vectors are a = (1.000, 0.000, 0.000), b = (0.000, 1.000, 0.000), c = (−0.075, 0.000, 0.997). Stresses are in GPa, and positive in tension.

| Strain | xx | yy | zz | yz | xz | xy | Energy (meV/atom) | Largest shift (Å) |
| --- | --- | --- | --- | --- | --- | --- | --- | --- |
| +xx | 0.427 | 0.070 | 0.176 | 0.000 | −0.032 | 0.000 | 0.131 | 0.028 |
| −xx | −0.429 | −0.074 | −0.183 | 0.000 | 0.034 | 0.000 | 0.132 | 0.028 |
| +yy | 0.067 | 0.352 | 0.337 | 0.000 | 0.002 | 0.000 | 0.110 | 0.017 |
| −yy | −0.078 | −0.379 | −0.356 | 0.000 | −0.003 | 0.000 | 0.115 | 0.015 |
| +zz | 0.173 | 0.340 | 0.494 | 0.000 | −0.059 | 0.000 | 0.154 | 0.009 |
| −zz | −0.188 | −0.352 | −0.527 | 0.000 | 0.063 | 0.000 | 0.160 | 0.008 |
| +yz | −0.003 | −0.003 | −0.002 | 0.094 | −0.001 | 0.059 | 0.029 | 0.010 |
| −yz | −0.003 | −0.003 | −0.002 | −0.094 | −0.001 | −0.059 | 0.029 | 0.010 |
| +xz | −0.036 | 0.002 | −0.063 | 0.000 | 0.106 | 0.000 | 0.033 | 0.007 |
| −xz | 0.031 | −0.003 | 0.059 | 0.000 | −0.105 | 0.000 | 0.033 | 0.006 |
| +xy | −0.002 | −0.001 | −0.001 | 0.059 | −0.001 | 0.125 | 0.038 | 0.008 |
| −xy | −0.002 | −0.001 | −0.001 | −0.059 | −0.001 | −0.125 | 0.038 | 0.008 |

Each column of the stiffness is the difference between two such stresses over 0.012. So C₁₁ = (0.427 − (−0.429))/0.012 = 71.3 GPa. Making the matrix symmetric and giving it the relaxed structure's symmetry changes no entry by more than 0.1 GPa.

| C (GPa) | xx | yy | zz | yz | xz | xy |
| --- | --- | --- | --- | --- | --- | --- |
| xx | 71.3 | 12.0 | 30.0 | 0.0 | −5.5 | 0.0 |
| yy | 12.0 | 60.9 | 57.7 | 0.0 | 0.4 | 0.0 |
| zz | 30.0 | 57.7 | 85.0 | 0.0 | −10.2 | 0.0 |
| yz | 0.0 | 0.0 | 0.0 | 15.7 | 0.0 | 9.8 |
| xz | −5.5 | 0.4 | −10.2 | 0.0 | 17.5 | 0.0 |
| xy | 0.0 | 0.0 | 0.0 | 9.8 | 0.0 | 20.8 |

Its least eigenvalue is 8.1 GPa, so it resists every strain. Its inverse is the compliance S, and one over the sum of S's upper left nine entries is the static bulk modulus under even pressure, 37.3 GPa.

#### Grüneisen parameters

The force constants were calculated again in each of the twelve strained cells. A mode with eigenvector e and angular frequency ω then has γᵢ = −⟨e|∂D/∂εᵢ|e⟩/(2ω²) = −∂ln ω/∂εᵢ, where D is the dynamical matrix, and its volume parameter is the mean of γ along x, y and z. The optical modes at Γ are these. Each tensor is given the relaxed structure's symmetry, since a supercell can have less. Modes within 0.005 THz share their mean. No separate long-range electric term is added to the phonons, so the splitting of longitudinal from transverse optical modes is missing at Γ and rough near it.

| Mode | THz | Mostly | γ xx | γ yy | γ zz | γ volume |
| --- | --- | --- | --- | --- | --- | --- |
| 4 | 0.96 | Ba 58% | 10.20 | 29.14 | 3.61 | 14.32 |
| 5 | 1.47 | Au 37% | 4.64 | 2.09 | 1.29 | 2.67 |
| 6 | 1.49 | Au 63% | 3.66 | 2.21 | 1.75 | 2.54 |
| 7 | 1.76 | Au 45% | 1.49 | 0.00 | 3.36 | 1.62 |
| 8 | 1.77 | Ba 78% | 1.49 | 0.00 | 3.36 | 1.62 |
| 9 | 1.81 | Au 42% | 2.32 | 2.96 | 1.88 | 2.39 |
| 10 | 1.99 | Ba 50% | 2.13 | 2.10 | 0.86 | 1.70 |
| 11 | 2.04 | Ba 86% | 0.03 | 0.96 | 1.09 | 0.69 |
| 12 | 2.13 | Ba 85% | 1.56 | 1.95 | 2.74 | 2.08 |
| 13 | 2.13 | Au 67% | 1.56 | 1.95 | 2.74 | 2.08 |
| 14 | 2.42 | Ba 42% | 2.56 | 3.76 | 1.50 | 2.61 |
| 15 | 2.63 | F 76% | 1.92 | 2.04 | 1.20 | 1.72 |
| 16 | 2.69 | F 59% | 1.31 | 0.55 | 0.13 | 0.66 |
| 17 | 2.81 | Ba 42% | 0.77 | 0.35 | 1.25 | 0.79 |
| 18 | 3.26 | Ba 46% | 1.85 | −1.49 | 6.60 | 2.32 |
| 19 | 4.07 | F 98% | 4.90 | 4.56 | 2.46 | 3.97 |
| 20 | 4.09 | F 70% | 2.50 | 2.70 | 1.72 | 2.31 |
| 21 | 4.27 | Ba 80% | 1.79 | −0.19 | 0.72 | 0.78 |
| 22 | 4.36 | F 87% | 3.68 | 3.83 | 2.17 | 3.23 |
| 23 | 4.40 | F 87% | 1.06 | 4.10 | 2.24 | 2.47 |
| 24 | 4.60 | F 88% | 0.84 | 1.90 | 6.50 | 3.08 |
| 25 | 4.72 | F 58% | 1.42 | 0.52 | 2.84 | 1.59 |
| 26 | 4.93 | F 69% | 0.31 | 2.93 | 2.15 | 1.80 |
| 27 | 4.96 | F 53% | 1.73 | 0.06 | −0.09 | 0.56 |
| 28 | 4.97 | F 89% | 1.30 | 1.59 | 2.51 | 1.80 |
| 29 | 5.10 | Ba 53% | 0.89 | 1.87 | 1.94 | 1.57 |
| 30 | 5.57 | F 98% | 2.03 | 0.33 | 1.11 | 1.16 |
| 31 | 5.66 | F 95% | 1.08 | −1.33 | −0.77 | −0.34 |
| 32 | 5.76 | F 97% | 0.40 | −1.28 | −1.05 | −0.64 |
| 33 | 6.25 | F 92% | 0.03 | 0.20 | 0.27 | 0.17 |
| 34 | 6.39 | F 87% | 0.59 | −0.03 | 0.29 | 0.28 |
| 35 | 6.52 | F 88% | 0.74 | −0.22 | 0.01 | 0.18 |
| 36 | 6.86 | F 95% | 0.09 | 0.78 | 1.10 | 0.66 |
| 37 | 7.12 | F 100% | 0.85 | 0.67 | 0.46 | 0.66 |
| 38 | 7.23 | F 97% | 0.35 | 0.56 | 0.27 | 0.39 |
| 39 | 7.27 | F 90% | 0.69 | 0.25 | 0.11 | 0.35 |
| 40 | 7.41 | F 92% | 0.64 | 0.39 | 0.55 | 0.52 |
| 41 | 7.74 | F 88% | 0.68 | 0.45 | 0.83 | 0.65 |
| 42 | 7.85 | F 88% | 0.62 | 0.49 | 0.80 | 0.64 |
| 43 | 8.33 | F 91% | 0.49 | 0.68 | 0.31 | 0.49 |
| 44 | 8.39 | F 92% | 0.50 | 0.51 | 0.33 | 0.45 |
| 45 | 8.48 | F 94% | 0.32 | 2.63 | 2.64 | 1.86 |
| 46 | 8.88 | F 94% | 0.28 | 2.58 | 2.26 | 1.71 |
| 47 | 8.94 | F 94% | 0.79 | 2.70 | 2.55 | 2.01 |
| 48 | 9.05 | F 97% | 0.13 | 2.00 | 2.17 | 1.43 |
| 49 | 9.36 | F 95% | 0.24 | 2.29 | 2.02 | 1.51 |
| 50 | 9.37 | F 96% | 0.70 | 2.41 | 2.24 | 1.78 |
| 51 | 9.77 | F 99% | 0.64 | 2.45 | 1.77 | 1.62 |
| 52 | 10.31 | F 99% | 0.54 | 1.66 | 1.96 | 1.39 |
| 53 | 17.04 | F 100% | 0.39 | −0.02 | 0.20 | 0.19 |
| 54 | 17.05 | F 100% | 0.15 | 0.06 | 0.24 | 0.15 |
| 55 | 17.86 | F 84% | 0.13 | 0.11 | 0.22 | 0.15 |
| 56 | 17.96 | F 100% | 0.40 | 0.00 | 0.32 | 0.24 |
| 57 | 18.01 | F 100% | 0.54 | −0.08 | 0.27 | 0.24 |
| 58 | 18.09 | F 83% | 0.09 | 0.13 | 0.15 | 0.12 |
| 59 | 18.26 | F 83% | 0.78 | 0.00 | 0.22 | 0.33 |
| 60 | 18.72 | F 83% | 0.59 | −0.02 | 0.25 | 0.27 |

Over the whole mesh, with the branches numbered by frequency at each wave vector:

| Branch | Range (THz) | Mean γ | Its standard deviation | Heat capacity at 300 K (k) | Mostly |
| --- | --- | --- | --- | --- | --- |
| 1 | 0.10 to 1.20 | 5.00 | 3.35 | 0.999 | Ba 38% |
| 2 | 0.19 to 1.29 | 3.53 | 2.07 | 0.998 | Ba 35% |
| 3 | 0.45 to 1.38 | 4.03 | 2.07 | 0.997 | Au 35% |
| 4 | 1.00 to 1.51 | 3.60 | 1.90 | 0.997 | Au 35% |
| 5 | 1.22 to 1.68 | 3.41 | 1.46 | 0.996 | Ba 38% |
| 6 | 1.34 to 1.77 | 3.15 | 1.15 | 0.995 | Ba 37% |
| 7 | 1.42 to 1.93 | 2.74 | 0.83 | 0.994 | Ba 36% |
| 8 | 1.51 to 2.05 | 2.47 | 0.72 | 0.993 | Ba 39% |
| 9 | 1.72 to 2.14 | 2.38 | 0.66 | 0.992 | Ba 44% |
| 10 | 1.86 to 2.22 | 2.25 | 0.64 | 0.991 | Ba 42% |
| 11 | 1.98 to 2.35 | 2.21 | 0.67 | 0.990 | Ba 34% |
| 12 | 2.09 to 2.43 | 1.99 | 0.62 | 0.989 | Ba 40% |
| 13 | 2.14 to 2.62 | 1.67 | 0.49 | 0.988 | Ba 47% |
| 14 | 2.33 to 2.70 | 1.57 | 0.40 | 0.986 | Ba 45% |
| 15 | 2.48 to 2.94 | 1.87 | 0.60 | 0.985 | Ba 46% |
| 16 | 2.53 to 3.03 | 1.90 | 0.59 | 0.983 | Ba 50% |
| 17 | 2.71 to 3.33 | 1.82 | 0.46 | 0.981 | Ba 52% |
| 18 | 2.80 to 3.44 | 2.12 | 0.48 | 0.979 | Ba 51% |
| 19 | 2.95 to 4.07 | 2.43 | 0.73 | 0.975 | F 57% |
| 20 | 2.97 to 4.14 | 2.44 | 0.63 | 0.973 | F 57% |
| 21 | 3.72 to 4.31 | 1.74 | 0.80 | 0.966 | Ba 49% |
| 22 | 3.82 to 4.41 | 1.81 | 0.76 | 0.964 | Ba 50% |
| 23 | 4.21 to 4.67 | 1.81 | 0.59 | 0.959 | F 64% |
| 24 | 4.29 to 4.72 | 1.63 | 0.72 | 0.958 | F 63% |
| 25 | 4.45 to 4.94 | 1.30 | 0.56 | 0.954 | F 71% |
| 26 | 4.56 to 4.97 | 1.16 | 0.46 | 0.953 | F 71% |
| 27 | 4.74 to 5.14 | 1.26 | 0.38 | 0.950 | F 74% |
| 28 | 4.86 to 5.20 | 1.26 | 0.34 | 0.948 | F 76% |
| 29 | 4.98 to 5.48 | 1.12 | 0.34 | 0.944 | F 73% |
| 30 | 5.16 to 5.59 | 1.18 | 0.41 | 0.941 | F 82% |
| 31 | 5.47 to 6.05 | −0.04 | 0.39 | 0.932 | F 92% |
| 32 | 5.50 to 6.44 | 0.24 | 0.44 | 0.928 | F 92% |
| 33 | 6.23 to 6.81 | 0.70 | 0.26 | 0.914 | F 95% |
| 34 | 6.31 to 6.83 | 0.74 | 0.21 | 0.911 | F 94% |
| 35 | 6.49 to 7.09 | 0.85 | 0.21 | 0.907 | F 95% |
| 36 | 6.70 to 7.15 | 0.83 | 0.16 | 0.904 | F 96% |
| 37 | 7.12 to 7.24 | 0.59 | 0.05 | 0.897 | F 98% |
| 38 | 7.16 to 7.31 | 0.61 | 0.12 | 0.895 | F 97% |
| 39 | 7.27 to 7.47 | 0.43 | 0.06 | 0.892 | F 91% |
| 40 | 7.30 to 7.65 | 0.48 | 0.06 | 0.891 | F 91% |
| 41 | 7.75 to 8.00 | 0.63 | 0.02 | 0.878 | F 87% |
| 42 | 7.86 to 8.10 | 0.64 | 0.03 | 0.875 | F 88% |
| 43 | 8.31 to 8.37 | 0.53 | 0.05 | 0.864 | F 91% |
| 44 | 8.33 to 8.40 | 0.51 | 0.06 | 0.863 | F 91% |
| 45 | 8.45 to 8.86 | 1.76 | 0.08 | 0.856 | F 95% |
| 46 | 8.51 to 8.98 | 1.71 | 0.09 | 0.851 | F 95% |
| 47 | 8.83 to 9.19 | 1.76 | 0.16 | 0.845 | F 96% |
| 48 | 8.95 to 9.32 | 1.70 | 0.12 | 0.841 | F 96% |
| 49 | 9.28 to 10.13 | 1.42 | 0.15 | 0.818 | F 96% |
| 50 | 9.38 to 10.20 | 1.43 | 0.11 | 0.813 | F 97% |
| 51 | 9.72 to 10.52 | 1.41 | 0.10 | 0.806 | F 96% |
| 52 | 10.17 to 10.62 | 1.38 | 0.05 | 0.798 | F 95% |
| 53 | 17.03 to 17.10 | 0.18 | 0.01 | 0.556 | F 100% |
| 54 | 17.04 to 17.12 | 0.18 | 0.01 | 0.556 | F 100% |
| 55 | 17.78 to 17.93 | 0.17 | 0.01 | 0.529 | F 95% |
| 56 | 17.81 to 17.99 | 0.19 | 0.02 | 0.526 | F 95% |
| 57 | 17.94 to 18.38 | 0.20 | 0.03 | 0.519 | F 88% |
| 58 | 18.10 to 18.47 | 0.27 | 0.05 | 0.513 | F 85% |
| 59 | 18.26 to 18.68 | 0.27 | 0.05 | 0.508 | F 84% |
| 60 | 18.36 to 19.30 | 0.25 | 0.04 | 0.499 | F 84% |

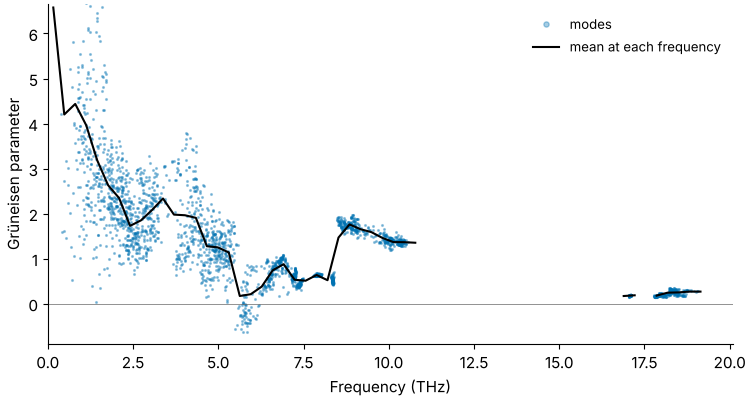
The volume Grüneisen parameters of 2,500 modes of S6 picked at random from the mesh, of which 17 lie outside the plot. A positive one softens as the crystal swells. Modes with a negative one hold 1.8% of the heat capacity at 300 K.

#### Expansion to first order

Warming at a fixed cell builds up a thermal pressure, positive in compression, whose slope with temperature is Σ c·γᵢ/V over the modes, where c is a mode's heat capacity. Letting the cell yield turns that into α = S·Σ c·γ/V. At 300 K, Cv = 2.6349 k per atom and V = 16.408 Å³ per atom, so Cv/V = 2.2171 MPa/K.

| Direction | γ, weighted by heat capacity | Thermal pressure's slope (MPa/K) | α (10⁻⁶/K) |
| --- | --- | --- | --- |
| xx | 1.492 | 3.308 | 43.68 |
| yy | 1.665 | 3.692 | 71.12 |
| zz | 1.622 | 3.596 | −20.22 |
| yz | 0.000 | 0.000 | 0.00 |
| xz | 0.075 | 0.166 | 9.82 |
| xy | 0.000 | 0.000 | 0.00 |

The first three add up to a volume coefficient of 94.6×10⁻⁶/K, and the shears are engineering strains. The tensor's principal values are −20.6, 44.1, 71.1×10⁻⁶/K. Zero-point motion alone swells the static cell by 0.90% in volume. The heat capacity at constant pressure adds T·V·α·C·α, which is 0.1198 k per atom at 300 K.

| T (K) | γ = αBV/Cv | α along a (10⁻⁶/K) | along b | along c | α volume | Volume over the static one (%) | Cp (J/(K mol of atoms)) |
| --- | --- | --- | --- | --- | --- | --- | --- |
| 30 | 3.504 | 19.73 | 41.17 | −23.89 | 36.64 | 0.944 | 3.866 |
| 40 | 3.061 | 24.36 | 47.45 | −25.19 | 46.36 | 0.985 | 5.609 |
| 50 | 2.754 | 27.82 | 51.14 | −25.10 | 53.71 | 1.036 | 7.234 |
| 75 | 2.286 | 33.57 | 56.61 | −23.79 | 66.48 | 1.187 | 10.830 |
| 100 | 2.044 | 36.95 | 60.54 | −22.81 | 74.89 | 1.364 | 13.697 |
| 125 | 1.904 | 39.05 | 63.61 | −22.23 | 80.70 | 1.559 | 15.904 |
| 150 | 1.813 | 40.43 | 65.88 | −21.83 | 84.80 | 1.767 | 17.618 |
| 200 | 1.699 | 42.12 | 68.73 | −21.27 | 89.93 | 2.205 | 20.078 |
| 250 | 1.632 | 43.08 | 70.25 | −20.87 | 92.82 | 2.662 | 21.732 |
| 300 | 1.589 | 43.68 | 71.12 | −20.59 | 94.58 | 3.131 | 22.904 |
| 350 | 1.560 | 44.08 | 71.65 | −20.39 | 95.72 | 3.607 | 23.773 |
| 400 | 1.540 | 44.36 | 71.99 | −20.24 | 96.50 | 4.088 | 24.446 |
| 450 | 1.526 | 44.56 | 72.22 | −20.12 | 97.05 | 4.572 | 24.989 |

Under 30 K the mesh is too coarse for the few modes that count. By 500 K the strain from warming has passed 1.7% in the mean or 3% in one direction, and a theory of first order gives no value.

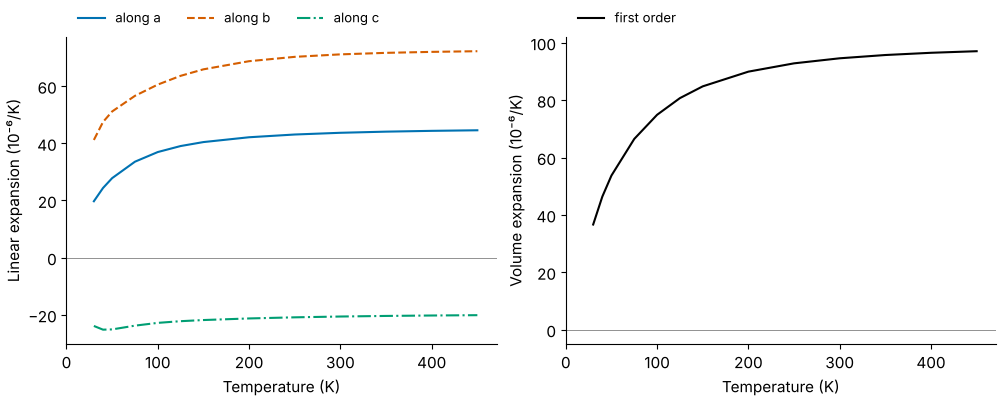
The coefficients of thermal expansion of S6, along the conventional cell's axes to first order (left) and of its volume (right). The first-order curves end before the strain from warming passes 1.7% in the mean or 3% in one direction.

#### The quasi-harmonic approximation over volume

At each of these volumes the cell's shape and the atoms were relaxed in the static potential, and the phonons were calculated again. Energies are in meV per atom, the static one being measured from the static minimum.

| Change (%) | Volume (Å³/atom) | Static energy | Static pressure (GPa) | Lowest mode (THz) | Mean (THz) | Phonons' free energy at 0 K | 300 K | 600 K | 900 K | In the fit |
| --- | --- | --- | --- | --- | --- | --- | --- | --- | --- | --- |
| −3.5 | 15.834 | 2.68 | 1.591 | 0.17 | 7.042 | 43.69 | −6.02 | −128.44 | −289.56 | no |
| −2.0 | 16.080 | 0.82 | 0.837 | 0.15 | 6.944 | 43.08 | −7.84 | −131.91 | −294.72 | no |
| −1.0 | 16.244 | 0.20 | 0.394 | 0.13 | 6.881 | 42.69 | −9.09 | −134.31 | −298.28 | no |
| 0.0 | 16.408 | 0.00 | 0.000 | 0.10 | 6.823 | 42.33 | −10.32 | −136.69 | −301.83 | no |
| 1.0 | 16.572 | 0.18 | −0.357 | 0.05i | 6.770 | 42.00 | −11.50 | −138.96 | −305.21 | no |
| 2.0 | 16.736 | 0.73 | −0.703 | 0.34i | 6.721 | 41.69 | −12.40 | −140.61 | −307.58 | no |
| 3.5 | 16.982 | 2.02 | −1.004 | 0.18i | 6.697 | 41.54 | −11.97 | −139.73 | −306.31 | no |
| 5.0 | 17.229 | 3.85 | −1.381 | 0.20i | 6.648 | 41.24 | −12.45 | −140.60 | −307.59 | no |
| 7.0 | 17.557 | 7.25 | −1.959 | 0.19i | 6.580 | 40.82 | −13.16 | −141.87 | −309.46 | no |
| 9.5 | 17.967 | 13.13 | −2.620 | 0.24i | 6.474 | 40.16 | −15.01 | −145.40 | −314.70 | no |

Modes that are imaginary or under 0.1 THz are left out of the sums, and take their entropy with them. So the fit uses the longest run of volumes round the static one in which a real lowest mode keeps a third of its frequency, the share that is left out changes by under 0.05%, the cell relaxed, and the results lie on smooth curves.

Fewer than five volumes remain, or the least free energy lies outside them even at 0 K, so this route gives no value.

#### Error bars

A repeat of S6 in a supercell of 160 atoms had 0.47% of its interpolated modes imaginary beyond 0.3i THz, so it gives no value, and the results are sensitive to those settings.

The potential was tested against r²SCAN+rVV10 in a cell of 20 atoms of S6, at rest and with every atom moved at random by about 0.06 Å along each axis, one way and then the opposite way. The part of the forces that changes sign is harmonic, and the part that keeps its sign is anharmonic.

| Part | DFT's rms force (eV/Å) | The potential's over DFT's, by least squares | Rms miss |
| --- | --- | --- | --- |
| Harmonic | 1.4598 | 0.98 | 3% |
| Anharmonic | 0.4077 | 0.98 | 3% |

Scaling each set of constants to match DFT gives a further row. The expansion goes as the cubic constants over the square of the harmonic ones, γ as their plain ratio, B as the harmonic ones, and the entropy as −1.5R times their logarithm.

| Value | Source | Arithmetic | Change |
| --- | --- | --- | --- |
| Volume expansion, first order (10⁻⁶/K) | the potential against DFT | 94.58 × (0.98²/0.98 − 1) | −1.89 |
| Grüneisen parameter, αBV/Cv | the potential against DFT | 1.59 × (0.98/0.98 − 1) | 0.00 |
| Cp (J/(K mol of atoms)) | the expansion's bar | 2 × 1.89/135.77 × 1.00, which is Cp − Cv; 135.77 is the sum of the principal expansions without their signs | 0.03 |
| Vibrational entropy (J/(K mol of atoms)) | the potential against DFT | 1.5R × ln 0.98 | −0.25 |
| Static bulk modulus (GPa) | the potential against DFT | 37.25 × (1/0.98 − 1) | 0.76 |

A value's bar is the root of the sum of the squares of its changes, and at least one in the last place that is printed.

### The polymorph's values

| At 300 K | Value | Error bar | The bar covers |
| --- | --- | --- | --- |
| Volume expansion, first order (10⁻⁶/K) | 94.6 | ±1.9 | the potential against DFT |
| Grüneisen parameter, αBV/Cv | 1.59 | ±0.01 | the potential against DFT |
| Cp (J/(K mol of atoms)) | 22.90 | ±0.03 | the expansion's bar |
| Vibrational entropy (J/(K mol of atoms)) | 31.82 | ±0.25 | the potential against DFT |
| Static bulk modulus (GPa) | 37.3 | ±0.8 | the potential against DFT |
| Cp (J/(g K)) | 0.379 | ±0.001 | the expansion's bar |
| Debye temperature of the hot limit, from the mean square frequency (K) | 527 | not calculated | nothing |

The linear expansion of S6 at 300 K, to first order and in 10⁻⁶/K, is:

| Run | Along a | Along b | Along c | Least principal value | Middle | Greatest |
| --- | --- | --- | --- | --- | --- | --- |
| Main | 43.7 | 71.1 | −20.6 | −20.6 | 44.1 | 71.1 |

As a test, six supercells were drawn from the harmonic phonons' own distribution of displacements, with zero-point motion. This is the rms force that the harmonic constants miss in them, as a share of the whole, at the first of 100, 300 and 600 K where it passes 40%. A large share need not shift an element's mean frequency much.

| T (K) | All atoms of S6 | F | Ba | Au |
| --- | --- | --- | --- | --- |
| 300 | 35% | 38% | 47% | 22% |
| 600 | 52% | 55% | 61% | 33% |

No bar covers anharmonicity beyond the quasi-harmonic level or the functional's error. The test against DFT enters only as overall ratios of the forces in a fixed cell, and strains nothing, so the potential's error can be far over these bars, most of all in the bulk modulus. A repeat of S6 in a supercell of 160 atoms had 0.47% of its interpolated modes imaginary beyond 0.3i THz, so it gives no value, and the results are sensitive to those settings. For S6 the route over volume gave too little to compare with, so the expansion's bar lacks the two theories' difference, which may be its largest part. In S6 52% of the rms force at 600 K isn't harmonic, so its values at that temperature and above are rough. For Ba in S6 47% of the rms force isn't harmonic at 300 K, so that element's motion is rough from there. No separate long-range electric term is added to the phonons, so the splitting of longitudinal from transverse optical modes is missing at Γ and rough near it. Values above room temperature assume that the phase survives.

## Thermal conductivity of the lattice of polymorph S6

The phonons here are calculated in the learned interatomic potential that was used for the structure search.

Phonons carry heat in two ways. Each mode travels as a particle until it is scattered, which gives κ = Σ c·v·v·τ/V from its heat capacity c, group velocity v and lifetime τ. Where branches lie closer together than their widths, heat also passes between them like a wave. That second part, the coherence, comes from the terms of the Green–Kubo formula that join two different branches at one wave vector, each weighted by a Lorentzian of their difference in frequency with the sum of their widths. It is negligible in simple crystals, but its share grows with temperature, and it can dominate in large or soft cells. Both need the modes' widths, and so the cubic part of the energy.

### Polymorph S6

The structure (20 atoms in the primitive cell) is at rest in the potential, and its harmonic constants come from a supercell of 340 atoms.

#### How anharmonic it is

Six supercells were drawn at each temperature from the harmonic phonons' own distribution of displacements, with zero-point motion and without modes under 0.3 THz. The measure is the rms of the force that the harmonic constants miss, over the rms of the whole force. Perturbation theory is taken here to be rough where that passes 0.4.

| T (K) | All atoms | F | Ba | Au |
| --- | --- | --- | --- | --- |
| 100 | 0.197 | 0.198 | 0.280 | 0.178 |
| 300 | 0.350 | 0.383 | 0.466 | 0.223 |
| 600 | 0.516 | 0.552 | 0.606 | 0.329 |

#### Third-order force constants

Each atom of the primitive cell was moved by ±0.03 Å along each axis, together with each atom within 5.37 Å of it, in a supercell of 120 atoms. That took 31,536 supercells. From the force F on a third atom, Φ = −[F(+,+) − F(+,−) − F(−,+) + F(−,−)]/(4h²), where h is the step. The constants were kept for the 19,286 ordered sets of three atoms, the first in the primitive cell, that all lie within that range of one another. They should not depend on the order of the three, and averaging over the orders changed them by 0.40%. They should also sum to zero over any one atom, since moving the whole crystal costs nothing. The cut-off breaks that rule slightly, and restoring it changed them by 0.62%.

#### Widths

A mode decays into two others, or merges with one, at a rate given by the golden rule, and its width is that rate over 2π. The sum runs over a mesh of 330 wave vectors, of which 96 are distinct, with tetrahedra for the conservation of energy. Natural isotopes add a width that doesn't depend on temperature. Widths here are full widths in THz, and a lifetime is τ = 1/(2π × width). These are the optical modes at Γ. The rule fails for a mode that is wider than its frequency, and overstates the isotopes' width in a flat branch. No separate long-range electric term is added to the phonons, so the splitting of longitudinal from transverse optical modes is missing at Γ and rough near it.

| Mode | THz | Width at 100 K | 300 K | 600 K | From isotopes | Lifetime at 300 K (ps) |
| --- | --- | --- | --- | --- | --- | --- |
| 4 | 0.96 | 0.1173 | 0.3777 | 0.7614 | 0.0000 | 0.421 |
| 5 | 1.47 | 0.0302 | 0.1035 | 0.2102 | 0.0000 | 1.54 |
| 6 | 1.49 | 0.0182 | 0.0601 | 0.1215 | 0.0000 | 2.65 |
| 7 | 1.76 | 0.0761 | 0.2463 | 0.4971 | 0.0000 | 0.646 |
| 8 | 1.77 | 0.0696 | 0.2255 | 0.4552 | 0.0001 | 0.705 |
| 9 | 1.81 | 0.0477 | 0.1609 | 0.3262 | 0.0000 | 0.989 |
| 10 | 1.99 | 0.0730 | 0.2409 | 0.4870 | 0.0001 | 0.660 |
| 11 | 2.04 | 0.0704 | 0.2339 | 0.4737 | 0.0001 | 0.680 |
| 12 | 2.13 | 0.1308 | 0.4074 | 0.8189 | 0.0001 | 0.391 |
| 13 | 2.13 | 0.0364 | 0.1188 | 0.2399 | 0.0000 | 1.34 |
| 14 | 2.42 | 0.0995 | 0.3176 | 0.6400 | 0.0001 | 0.501 |
| 15 | 2.63 | 0.0535 | 0.1703 | 0.3431 | 0.0000 | 0.934 |
| 16 | 2.69 | 0.0532 | 0.1700 | 0.3425 | 0.0001 | 0.936 |
| 17 | 2.81 | 0.0583 | 0.2169 | 0.4450 | 0.0001 | 0.733 |
| 18 | 3.26 | 0.2789 | 0.8841 | 1.7802 | 0.0002 | 0.180 |
| 19 | 4.07 | 0.1248 | 0.3979 | 0.8022 | 0.0000 | 0.400 |
| 20 | 4.09 | 0.1658 | 0.5318 | 1.0737 | 0.0001 | 0.299 |
| 21 | 4.27 | 0.1856 | 0.5762 | 1.1584 | 0.0001 | 0.276 |
| 22 | 4.36 | 0.1585 | 0.5057 | 1.0198 | 0.0000 | 0.315 |
| 23 | 4.40 | 0.1316 | 0.4339 | 0.8806 | 0.0000 | 0.367 |
| 24 | 4.60 | 0.1424 | 0.4645 | 0.9412 | 0.0001 | 0.343 |
| 25 | 4.72 | 0.1366 | 0.4319 | 0.8708 | 0.0002 | 0.368 |
| 26 | 4.93 | 0.1170 | 0.3725 | 0.7530 | 0.0002 | 0.427 |
| 27 | 4.96 | 0.1332 | 0.4193 | 0.8449 | 0.0003 | 0.379 |
| 28 | 4.97 | 0.1311 | 0.4084 | 0.8220 | 0.0001 | 0.390 |
| 29 | 5.10 | 0.1420 | 0.4517 | 0.9124 | 0.0002 | 0.352 |
| 30 | 5.57 | 0.2045 | 0.6069 | 1.2158 | 0.0000 | 0.262 |
| 31 | 5.66 | 0.3324 | 0.9659 | 1.9288 | 0.0000 | 0.165 |
| 32 | 5.76 | 0.3143 | 0.9239 | 1.8461 | 0.0000 | 0.172 |
| 33 | 6.25 | 0.0405 | 0.1208 | 0.2418 | 0.0000 | 1.32 |
| 34 | 6.39 | 0.1650 | 0.4571 | 0.9068 | 0.0000 | 0.348 |
| 35 | 6.52 | 0.2255 | 0.6281 | 1.2467 | 0.0000 | 0.253 |
| 36 | 6.86 | 0.1188 | 0.3541 | 0.7098 | 0.0000 | 0.449 |
| 37 | 7.12 | 0.1010 | 0.2812 | 0.5589 | 0.0000 | 0.566 |
| 38 | 7.23 | 0.0891 | 0.2507 | 0.4988 | 0.0000 | 0.635 |
| 39 | 7.27 | 0.0455 | 0.1360 | 0.2726 | 0.0000 | 1.17 |
| 40 | 7.41 | 0.0874 | 0.2569 | 0.5138 | 0.0000 | 0.620 |
| 41 | 7.74 | 0.1327 | 0.3417 | 0.6729 | 0.0000 | 0.466 |
| 42 | 7.85 | 0.1029 | 0.2666 | 0.5259 | 0.0000 | 0.597 |
| 43 | 8.33 | 0.0920 | 0.2481 | 0.4906 | 0.0000 | 0.642 |
| 44 | 8.39 | 0.0892 | 0.2385 | 0.4711 | 0.0000 | 0.667 |
| 45 | 8.48 | 0.1454 | 0.4316 | 0.8648 | 0.0000 | 0.369 |
| 46 | 8.88 | 0.1519 | 0.4448 | 0.8894 | 0.0000 | 0.358 |
| 47 | 8.94 | 0.1807 | 0.5337 | 1.0680 | 0.0000 | 0.298 |
| 48 | 9.05 | 0.2230 | 0.6069 | 1.2028 | 0.0000 | 0.262 |
| 49 | 9.36 | 0.1991 | 0.5182 | 1.0211 | 0.0000 | 0.307 |
| 50 | 9.37 | 0.1859 | 0.4995 | 0.9880 | 0.0000 | 0.319 |
| 51 | 9.77 | 0.2150 | 0.5361 | 1.0496 | 0.0000 | 0.297 |
| 52 | 10.31 | 0.2389 | 0.5773 | 1.1251 | 0.0000 | 0.276 |
| 53 | 17.04 | 0.0297 | 0.0975 | 0.1988 | 0.0000 | 1.63 |
| 54 | 17.05 | 0.0225 | 0.0729 | 0.1484 | 0.0000 | 2.18 |
| 55 | 17.86 | 0.0145 | 0.0391 | 0.0771 | 0.0000 | 4.07 |
| 56 | 17.96 | 0.0243 | 0.0594 | 0.1153 | 0.0000 | 2.68 |
| 57 | 18.01 | 0.0324 | 0.0775 | 0.1500 | 0.0000 | 2.05 |
| 58 | 18.09 | 0.0115 | 0.0295 | 0.0575 | 0.0000 | 5.39 |
| 59 | 18.26 | 0.0338 | 0.0774 | 0.1487 | 0.0000 | 2.06 |
| 60 | 18.72 | 0.0305 | 0.0759 | 0.1471 | 0.0000 | 2.10 |

Over the whole mesh at 300 K, with the branches numbered by frequency and the means weighted by heat capacity:

| Branch | Mean THz | Heat capacity (kJ/(m³ K)) | Mean speed (km/s) | Mean width (THz) | Particle conductivity (mW/(m K)) |
| --- | --- | --- | --- | --- | --- |
| 1 | 0.79 | 41.9 | 1.300 | 0.1475 | 55.0 |
| 2 | 0.96 | 41.9 | 1.087 | 0.1328 | 55.6 |
| 3 | 1.13 | 41.8 | 0.933 | 0.1467 | 32.4 |
| 4 | 1.28 | 41.9 | 0.795 | 0.1478 | 14.0 |
| 5 | 1.43 | 41.9 | 0.769 | 0.1660 | 11.0 |
| 6 | 1.56 | 41.9 | 0.720 | 0.1622 | 9.3 |
| 7 | 1.70 | 41.8 | 0.766 | 0.1716 | 9.7 |
| 8 | 1.83 | 41.8 | 0.686 | 0.2043 | 7.4 |
| 9 | 1.96 | 41.7 | 0.769 | 0.2426 | 6.6 |
| 10 | 2.07 | 41.7 | 0.632 | 0.2447 | 4.7 |
| 11 | 2.19 | 41.6 | 0.598 | 0.2401 | 4.3 |
| 12 | 2.29 | 41.6 | 0.592 | 0.2451 | 3.9 |
| 13 | 2.42 | 41.5 | 0.655 | 0.2621 | 5.0 |
| 14 | 2.53 | 41.5 | 0.623 | 0.2617 | 4.2 |
| 15 | 2.69 | 41.4 | 0.772 | 0.3119 | 5.8 |
| 16 | 2.82 | 41.4 | 0.738 | 0.3488 | 4.3 |
| 17 | 2.99 | 41.3 | 0.822 | 0.3641 | 5.8 |
| 18 | 3.15 | 41.2 | 0.648 | 0.5510 | 2.6 |
| 19 | 3.45 | 41.0 | 1.031 | 0.4558 | 8.9 |
| 20 | 3.54 | 41.0 | 1.081 | 0.4529 | 8.7 |
| 21 | 4.05 | 40.6 | 0.935 | 0.5233 | 4.8 |
| 22 | 4.17 | 40.5 | 0.855 | 0.5188 | 4.1 |
| 23 | 4.42 | 40.4 | 0.735 | 0.4960 | 3.0 |
| 24 | 4.51 | 40.3 | 0.715 | 0.4643 | 3.0 |
| 25 | 4.68 | 40.2 | 0.652 | 0.4768 | 2.4 |
| 26 | 4.79 | 40.1 | 0.582 | 0.4809 | 1.8 |
| 27 | 4.93 | 40.0 | 0.547 | 0.4680 | 1.7 |
| 28 | 5.03 | 39.9 | 0.515 | 0.4702 | 1.5 |
| 29 | 5.22 | 39.7 | 0.674 | 0.4527 | 2.5 |
| 30 | 5.34 | 39.6 | 0.590 | 0.5100 | 1.7 |
| 31 | 5.76 | 39.2 | 0.694 | 0.7930 | 1.6 |
| 32 | 5.96 | 39.0 | 1.055 | 0.6954 | 4.6 |
| 33 | 6.50 | 38.5 | 0.782 | 0.3193 | 4.4 |
| 34 | 6.63 | 38.3 | 0.599 | 0.2670 | 3.3 |
| 35 | 6.82 | 38.1 | 0.740 | 0.3780 | 3.9 |
| 36 | 6.92 | 38.0 | 0.643 | 0.3932 | 2.8 |
| 37 | 7.18 | 37.7 | 0.165 | 0.2650 | 0.3 |
| 38 | 7.24 | 37.7 | 0.219 | 0.3054 | 0.5 |
| 39 | 7.36 | 37.5 | 0.217 | 0.2031 | 0.6 |
| 40 | 7.41 | 37.5 | 0.224 | 0.2215 | 0.7 |
| 41 | 7.87 | 36.9 | 0.270 | 0.3110 | 0.5 |
| 42 | 7.98 | 36.8 | 0.282 | 0.2970 | 0.7 |
| 43 | 8.34 | 36.4 | 0.078 | 0.2461 | 0.1 |
| 44 | 8.36 | 36.3 | 0.083 | 0.2422 | 0.1 |
| 45 | 8.62 | 36.0 | 0.453 | 0.4366 | 1.1 |
| 46 | 8.76 | 35.8 | 0.449 | 0.4427 | 1.1 |
| 47 | 8.97 | 35.5 | 0.390 | 0.4613 | 0.7 |
| 48 | 9.10 | 35.4 | 0.532 | 0.4829 | 1.5 |
| 49 | 9.80 | 34.4 | 0.956 | 0.5322 | 4.0 |
| 50 | 9.96 | 34.2 | 0.855 | 0.5267 | 3.6 |
| 51 | 10.17 | 33.9 | 0.802 | 0.5335 | 3.6 |
| 52 | 10.38 | 33.6 | 0.638 | 0.5190 | 1.9 |
| 53 | 17.06 | 23.4 | 0.079 | 0.0979 | 0.1 |
| 54 | 17.08 | 23.4 | 0.084 | 0.0981 | 0.1 |
| 55 | 17.83 | 22.3 | 0.194 | 0.0554 | 1.0 |
| 56 | 17.90 | 22.1 | 0.283 | 0.0533 | 2.1 |
| 57 | 18.12 | 21.8 | 0.566 | 0.0447 | 9.5 |
| 58 | 18.26 | 21.6 | 0.414 | 0.0670 | 4.8 |
| 59 | 18.42 | 21.4 | 0.621 | 0.0591 | 10.0 |
| 60 | 18.67 | 21.0 | 0.955 | 0.0740 | 16.7 |

The heat capacity comes to 2.22 MJ/(m³ K), and the last column to 0.372 W/(m K). The mean mode moves at 0.64 km/s and has a width of 0.34 THz, against a mean spacing between branches of 19.30/60 = 0.32 THz. Weighted by the particle conductivity, the median speed is 1.32 km/s, the median lifetime 1.3 ps and the median mean free path 1.3 nm.

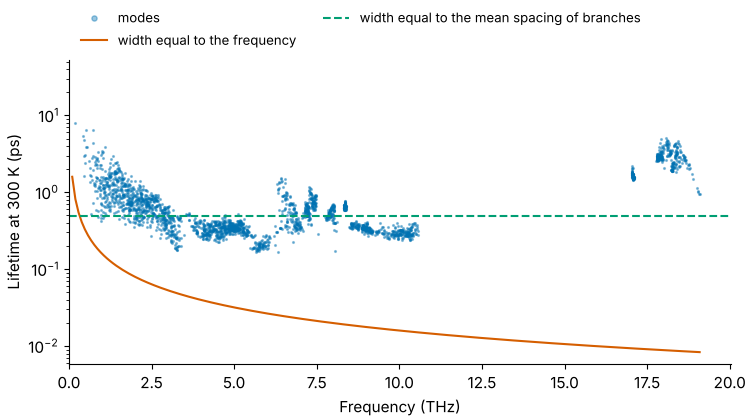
The lifetimes at 300 K of 2,500 modes of S6, picked at random from the mesh's distinct wave vectors. Modes below the dashed line overlap their neighbours, as do some above it where branches crowd. Below the solid line a mode would hardly oscillate, and none of those drawn lies there.

#### The conductivity

Conductivities are in W/(m K). x, y and z are the Cartesian axes in which the conventional cell's unit vectors are a = (1.000, 0.000, 0.000), b = (0.000, 1.000, 0.000), c = (−0.075, 0.000, 0.997).

| T (K) | xx | yy | zz | yz | xz | xy | Mean as particles | Mean between branches | Mean in total | Width ÷ frequency, capped at 100%, mean by heat capacity |
| --- | --- | --- | --- | --- | --- | --- | --- | --- | --- | --- |
| 50 | 2.363 | 1.752 | 1.565 | 0.000 | −0.022 | 0.000 | 1.790 | 0.104 | 1.893 | 1.6% |
| 100 | 1.229 | 1.201 | 1.011 | 0.000 | −0.004 | 0.000 | 0.920 | 0.227 | 1.147 | 3.3% |
| 150 | 0.940 | 1.024 | 0.867 | 0.000 | −0.003 | 0.000 | 0.647 | 0.297 | 0.944 | 4.7% |
| 200 | 0.814 | 0.938 | 0.804 | 0.000 | −0.003 | 0.000 | 0.513 | 0.339 | 0.852 | 6.0% |
| 300 | 0.699 | 0.845 | 0.736 | 0.000 | −0.003 | 0.000 | 0.372 | 0.388 | 0.760 | 8.5% |
| 400 | 0.646 | 0.788 | 0.689 | 0.000 | −0.003 | 0.000 | 0.292 | 0.415 | 0.708 | 11.0% |
| 500 | 0.617 | 0.749 | 0.655 | 0.000 | −0.003 | 0.000 | 0.240 | 0.433 | 0.674 | 13.5% |
| 600 | 0.599 | 0.720 | 0.627 | 0.000 | −0.002 | 0.000 | 0.204 | 0.445 | 0.649 | 16.1% |
| 750 | 0.585 | 0.689 | 0.596 | 0.000 | −0.002 | 0.000 | 0.165 | 0.458 | 0.623 | 19.9% |
| 900 | 0.577 | 0.666 | 0.573 | 0.000 | −0.001 | 0.000 | 0.139 | 0.466 | 0.605 | 23.7% |

At 300 K the principal values are 0.699, 0.736 and 0.845, and the terms between branches give 51% of the mean. From 300 to 600 K the mean goes as T to the power −0.23, where particles with a classical heat capacity would give −1. The value at 50 K hangs on few modes, and is the least sure.

With the heat capacity C, the mean conductivity gives the diffusivity κ/C, which sets how fast a change of temperature spreads, and the effusivity √(κC), which sets how much heat a surface takes up.

| T (K) | κ (W/(m K)) | C (MJ/(m³ K)) | Diffusivity (mm²/s) | Effusivity (W √s/(m² K)) |
| --- | --- | --- | --- | --- |
| 100 | 1.15 | 1.36 | 0.841 | 1250 |
| 300 | 0.760 | 2.22 | 0.343 | 1300 |
| 600 | 0.649 | 2.43 | 0.267 | 1260 |

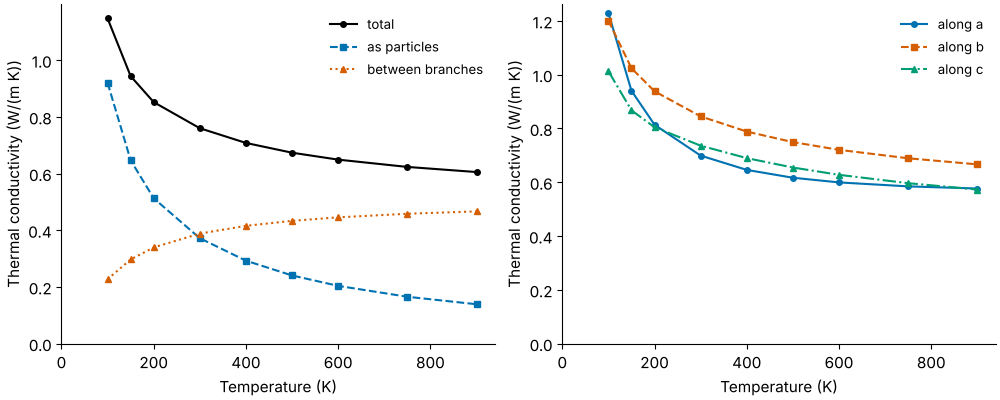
The lattice's thermal conductivity of S6, from the first run (on a mesh, with Lorentzian lines), as the mean over directions with its two parts (left), and in total along the conventional cell's axes (right).

#### Which phonons carry it

| Frequency (THz) | Particle conductivity at 300 K (mW/(m K)) |
| --- | --- |
| 0.00 to 0.96 | 110.6 |
| 0.96 to 1.93 | 87.1 |
| 1.93 to 2.89 | 35.1 |
| 2.89 to 3.86 | 24.9 |
| 3.86 to 4.82 | 20.0 |
| 4.82 to 5.79 | 9.1 |
| 5.79 to 6.75 | 14.8 |
| 6.75 to 7.72 | 6.9 |
| 7.72 to 8.68 | 2.2 |
| 8.68 to 9.65 | 5.9 |
| 9.65 to 10.61 | 10.8 |
| 10.61 to 11.58 | 0.0 |
| 11.58 to 12.54 | 0.0 |
| 12.54 to 13.51 | 0.0 |
| 13.51 to 14.47 | 0.0 |
| 14.47 to 15.44 | 0.0 |
| 15.44 to 16.40 | 0.0 |
| 16.40 to 17.37 | 0.2 |
| 17.37 to 18.33 | 16.5 |
| 18.33 to 19.29 | 27.7 |

| Mean free path up to (nm) | Share of the particle conductivity |
| --- | --- |
| 0.12 | 0.6% |
| 0.24 | 5.2% |
| 0.48 | 19.7% |
| 0.96 | 40.6% |
| 1.9 | 58.2% |
| 3.9 | 75.1% |
| 7.7 | 81.9% |
| 15 | 92.5% |

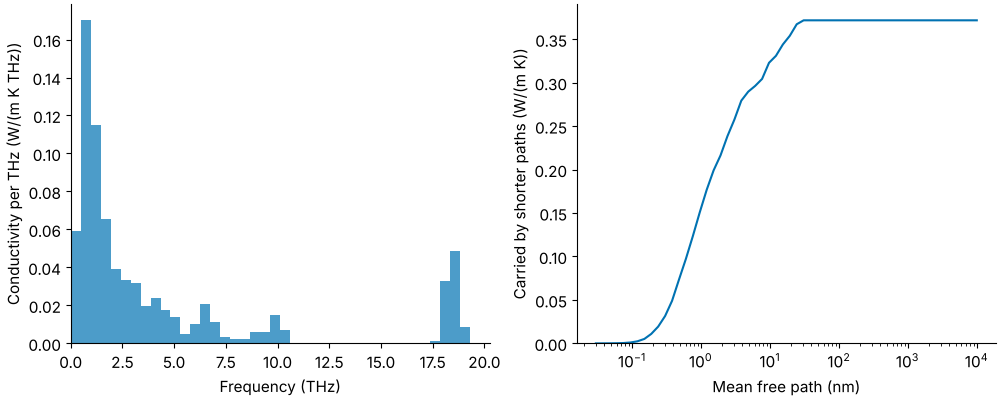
Which phonons of S6 carry the particle part of the conductivity at 300 K, by frequency (left) and accumulated over mean free path (right). Half of it comes from under 1.7 THz, and half from paths shorter than 1.3 nm.

Walls a distance L apart add a rate of about v/L to each mode. This is the mean conductivity with them, taking the terms between branches as unchanged, beside that of an isotopically pure crystal.

| T (K) | Large crystal | L = 10 nm | L = 30 nm | L = 100 nm | L = 1,000 nm | No isotopes |
| --- | --- | --- | --- | --- | --- | --- |
| 100 | 1.15 | 0.768 | 0.922 | 1.04 | 1.13 | 1.15 |
| 300 | 0.760 | 0.684 | 0.724 | 0.747 | 0.758 | 0.760 |
| 600 | 0.649 | 0.623 | 0.638 | 0.645 | 0.649 | 0.649 |

#### Convergence

At 300 K, as means over directions in W/(m K):

| Run | Wave vectors | Range of the constants (Å) | As particles | Between branches | Total |
| --- | --- | --- | --- | --- | --- |
| Main | 330 | 5.37 | 0.372 | 0.388 | 0.760 |
| Coarser mesh | 160 | 5.37 | 0.344 | 0.392 | 0.736 |
| Coarser mesh and shorter range | 160 | 4.41 | 0.381 | 0.385 | 0.766 |

The bar below also uses the test against r²SCAN+rVV10 that was made for the thermal expansion, in which the potential's harmonic forces were 0.98 times DFT's, and its anharmonic ones 0.98 times.

The runs' differences give an error bar on the mean at 300 K. Where the finer mesh gives more, what a mesh misses is taken to go as its spacing. The particle part goes as the harmonic constants to the power 3.5, over the square of the cubic ones, and the coherence roughly as the root of the harmonic ones. Scaling each set to match DFT's forces gives the last two rows.

| Source | Arithmetic | Change (W/(m K)) |
| --- | --- | --- |
| Mesh, carried on to an endless one | (0.760 − 0.736)/(∛(330/160) − 1) | 0.088 |
| Range of the constants | 0.766 − 0.736 | 0.030 |
| The potential against DFT, in the particle part | 0.372 × (0.98²/0.98^3.5 − 1) | 0.011 |
| The potential against DFT, in the coherence | 0.388 × (1/√0.98 − 1) | 0.004 |

The root of the sum of their squares is 0.094 W/(m K).

A finite mesh misses the longest sound waves, and relaxation times treat collisions that keep the crystal momentum as if they resisted the flow. Both tend to make the value too low, and leaving out four-phonon scattering and defects makes it too high.

### The polymorph's values

At 300 K the mean is 0.76 ± 0.09 W/(m K). That bar is the mean's alone, and covers the mesh and the range of the third-order constants, and the potential's difference from DFT. It doesn't cover the harmonic supercell's size, four-phonon scattering, the shift of frequencies with temperature or defects, which may matter more.

At 300 K S6 conducts 0.699, 0.845 and 0.736 W/(m K) along its conventional axes a, b and c. Half of its particle part comes from mean free paths under 1.3 nm, and grains of 30 nm would bring the mean down to 0.724 W/(m K).

A screw axis or glide plane pairs bands on the zone's faces. Where the mesh has points there, their heat can be counted as coherence, so that share may be too high and the particle part too low. The total is hardly affected, but the figures for grains and free paths rest on the particle part. In S6 the modes' widths at 300 K average 8% of their frequencies, counting none as over 100%, and modes wider than their frequency hold 0.0% of the heat capacity. The theory takes the widths to be small, so the value is far rougher than its bar. In S6 52% of the rms force at 600 K isn't harmonic, so its values at that temperature and above are rough. For Ba in S6 47% of the rms force isn't harmonic at 300 K, so that element's motion is rough from there. No separate long-range electric term is added to the phonons, so the splitting of longitudinal from transverse optical modes is missing at Γ and rough near it. The values are for a perfect crystal, and assume that the phase survives at each temperature.



## Inelastic neutron scattering of polymorph S6

The phonons here are calculated in the learned interatomic potential that was used for the structure search.

A neutron that creates a phonon loses that phonon's energy, so the scattering at each momentum transfer Q maps the spectrum. For one mode of angular frequency ω and eigenvector e, the strength is |Σ b·exp(−Q·U·Q/2)·(Q·e)/√m|²·(n + 1)·ħ/(2ω). Σ runs over the primitive cell's N atoms, b is the natural element's coherent scattering length in pymatgen's table, U the atom's mean square displacement, m its mass and n the mode's occupation. The dynamical matrix is taken at Q with the atoms' positions in its phases, so e already holds the phase factor through which the atoms interfere. S(Q, E) is the sum of the strengths in an energy bin, averaged over the directions of Q, and divided by N and by the bin's width. Modes under 0.1 THz are left out.

### Polymorph S6

The phonons are the learned potential's, from a supercell of 340 atoms. In each of 40 shells of Q, 0.25 1/Å thick, 100 vectors were drawn at random. The table gives S(Q, E) in thousandths of fm² per meV and atom, averaged over ranges of Q in 1/Å. Empty rows are skipped. Below the optical modes the scattering comes from few of the vectors, and is the least sure. Warming fills the low modes, but its thermal factor also weakens every one-phonon line, so the warm spectrum can lie under the cold one at high energies.

| Energy (meV) | 20 K, Q 0 to 2 | 20 K, Q 2 to 4 | 20 K, Q 4 to 6 | 20 K, Q 6 to 8 | 20 K, Q 8 to 10 | 300 K, Q 2 to 10 |
| --- | --- | --- | --- | --- | --- | --- |
| 0.0 to 2.1 | 0.4 | 12.9 | 27.4 | 63.7 | 75.9 | 197.6 |
| 2.1 to 4.2 | 2.7 | 47.7 | 125.6 | 234.2 | 325.9 | 493.6 |
| 4.2 to 6.2 | 5.1 | 78.6 | 199.2 | 350.2 | 490.9 | 545.1 |
| 6.2 to 8.3 | 3.9 | 52.6 | 137.5 | 224.8 | 299.6 | 279.7 |
| 8.3 to 10.4 | 4.8 | 51.1 | 121.3 | 217.1 | 291.9 | 214.4 |
| 10.4 to 12.5 | 3.6 | 39.3 | 94.5 | 165.2 | 234.3 | 128.7 |
| 12.5 to 14.5 | 2.4 | 24.2 | 52.1 | 88.5 | 125.4 | 63.4 |
| 14.5 to 16.6 | 1.6 | 11.4 | 26.7 | 42.3 | 66.1 | 27.1 |
| 16.6 to 18.7 | 3.0 | 30.3 | 73.7 | 121.2 | 162.4 | 67.5 |
| 18.7 to 20.8 | 3.8 | 36.3 | 92.1 | 158.8 | 211.1 | 85.6 |
| 20.8 to 22.8 | 3.0 | 23.3 | 60.1 | 95.1 | 136.5 | 50.6 |
| 22.8 to 24.9 | 2.4 | 16.1 | 40.0 | 67.3 | 89.6 | 32.8 |
| 24.9 to 27.0 | 1.1 | 9.8 | 24.0 | 39.0 | 55.3 | 17.3 |
| 27.0 to 29.1 | 3.9 | 25.8 | 64.4 | 113.8 | 147.3 | 44.2 |
| 29.1 to 31.1 | 6.4 | 33.9 | 77.6 | 131.4 | 179.9 | 46.0 |
| 31.1 to 33.2 | 2.1 | 13.0 | 30.7 | 58.7 | 79.9 | 23.6 |
| 33.2 to 35.3 | 2.5 | 14.5 | 37.2 | 63.4 | 81.6 | 22.1 |
| 35.3 to 37.4 | 4.0 | 17.6 | 45.9 | 86.8 | 121.9 | 40.8 |
| 37.4 to 39.4 | 1.8 | 7.3 | 22.2 | 35.2 | 46.4 | 16.7 |
| 39.4 to 41.5 | 1.7 | 8.5 | 19.8 | 34.8 | 50.1 | 16.5 |
| 41.5 to 43.6 | 2.6 | 12.4 | 29.6 | 55.8 | 80.9 | 24.7 |
| 43.6 to 45.7 | 0.1 | 0.4 | 1.4 | 1.1 | 1.4 | 0.7 |
| 68.5 to 70.6 | 0.2 | 2.8 | 7.7 | 11.7 | 18.2 | 4.2 |
| 70.6 to 72.6 | 0.3 | 4.6 | 12.3 | 19.1 | 28.6 | 6.8 |
| 72.6 to 74.7 | 1.7 | 7.1 | 18.7 | 32.4 | 49.7 | 11.3 |
| 74.7 to 76.8 | 1.8 | 8.7 | 21.6 | 36.3 | 53.2 | 12.9 |
| 76.8 to 78.9 | 0.2 | 1.9 | 5.0 | 7.9 | 11.3 | 2.9 |
| 78.9 to 80.9 | 0.0 | 0.2 | 0.4 | 0.5 | 1.5 | 0.3 |

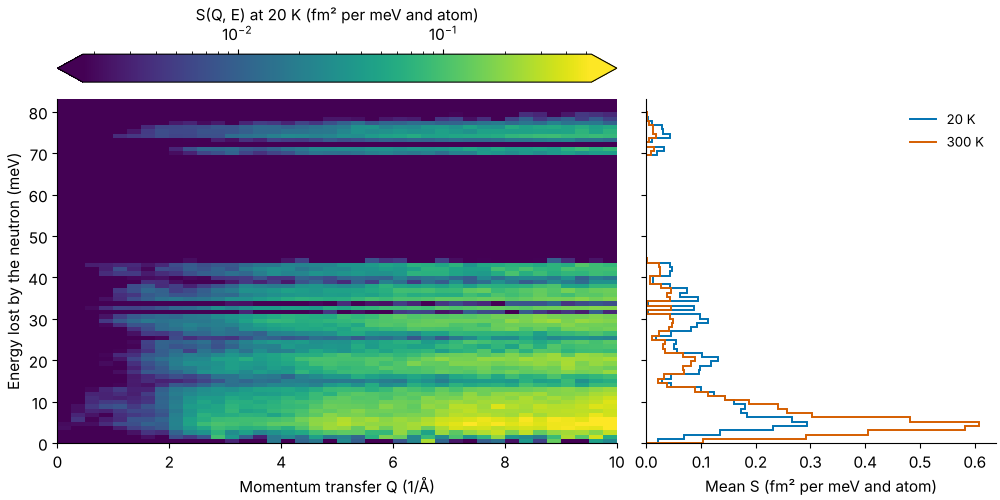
The coherent one-phonon scattering by a powder of S6 at 20 K (left, on a logarithmic scale), and its mean over Q from 2 to 10 1/Å at two temperatures (right). The speckle comes from sampling 100 vectors in each shell of Q.

These are the peaks of the mean spectrum at 20 K. A peak is a bin, 1.04 meV wide, that stands over three combined standard errors above the dip between it and any higher one. The search starts after the first bin that lies wholly above 0.1 THz, and at most the ten highest are listed.

| Energy (meV) | THz | S (fm² per meV and atom) | Standard error of S over ten batches of directions |
| --- | --- | --- | --- |
| 4.7 | 1.13 | 0.2932 | ±0.0106 |
| 20.2 | 4.89 | 0.1314 | ±0.0027 |
| 29.6 | 7.15 | 0.1124 | ±0.0022 |
| 32.7 | 7.90 | 0.0879 | ±0.0020 |
| 34.8 | 8.41 | 0.0948 | ±0.0015 |
| 36.8 | 8.91 | 0.0736 | ±0.0021 |
| 42.0 | 10.16 | 0.0464 | ±0.0007 |
| 71.1 | 17.19 | 0.0323 | ±0.0010 |
| 74.2 | 17.94 | 0.0437 | ±0.0009 |

### Limits

As a test, six supercells were drawn from the harmonic phonons' own distribution of displacements, with zero-point motion. This is the rms force that the harmonic constants miss in them, as a share of the whole, at the first of 100, 300 and 600 K where it passes 40%. A large share need not shift an element's mean frequency much.

| T (K) | All atoms of S6 | F | Ba | Au |
| --- | --- | --- | --- | --- |
| 300 | 35% | 38% | 47% | 22% |
| 600 | 52% | 55% | 61% | 33% |

The bars cover the sampling alone. Incoherent scattering, absorption, scattering by several phonons and the modes' widths are left out, as is which Q and E an instrument can reach. In S6 52% of the rms force at 600 K isn't harmonic, so its values at that temperature and above are rough. For Ba in S6 47% of the rms force isn't harmonic at 300 K, so that element's motion is rough from there. No separate long-range electric term is added to the phonons, so the splitting of longitudinal from transverse optical modes is missing at Γ and rough near it.

## Powder patterns and thermal motion of polymorph S6

DFT here is VASP in r²SCAN+rVV10.

The phonons here are calculated in the learned interatomic potential that was used for the structure search.

A powder pattern is how a laboratory would recognise the phase. The lines' places follow from the cell by Bragg's law, λ = 2d sin θ, and their strengths from the structure factor F = Σ f·exp(−2π² g·U·g)·exp(2πi g·r), summed over the atoms. Here g is the reciprocal vector of length 1/d, r an atom's place, U its tensor of mean square displacements, and f its scattering strength. For X-rays f starts at the atomic number and falls with sin θ/λ, and for neutrons it's a fixed length, which doesn't grow with the atomic number. Both come from standard tables for neutral, natural atoms. The wavelength is set to λ = 1.5406 Å (copper Kα₁) throughout.

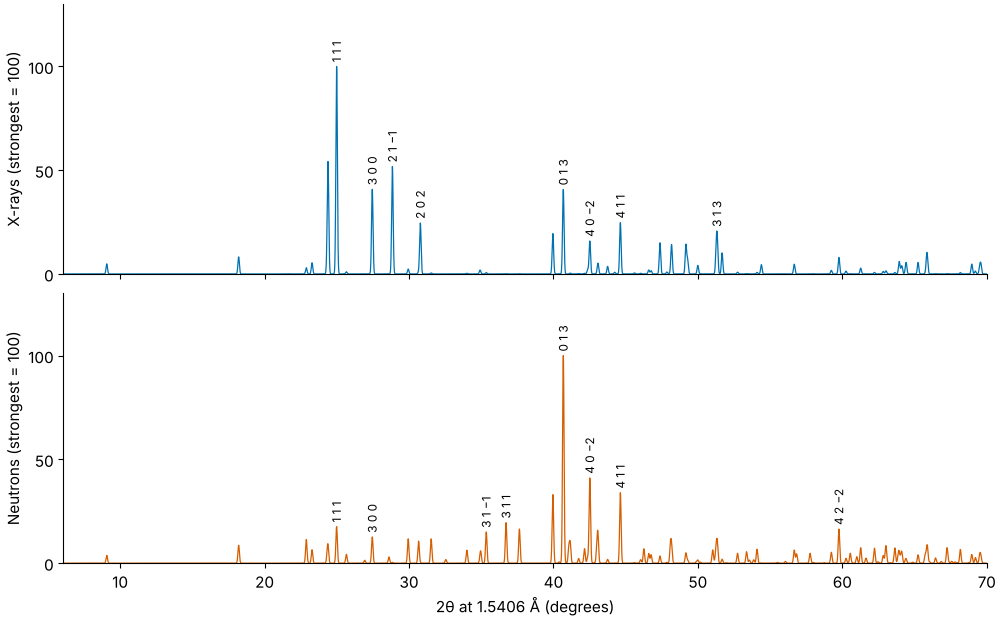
The calculated powder pattern of S6, for X-rays (top) and neutrons (bottom). Lines are given a full width of 0.12°, and some strong peaks are labelled, in the conventional cell of S6, by the reflection that adds the most at their top.

### Polymorph S6

DFT's static cell, in P2_1/c, has a = 9.628, b = 4.410 and c = 7.697 Å, with α = 90.0°, β = 94.3° and γ = 90.0°. The thermal strain comes from the learned potential's phonons in twelve strained cells. To first order it is the elastic compliance times Σ E·γ/V, where E is a mode's energy with its zero-point part, γ its Grüneisen tensor and V the volume. At 300 K that gives 1.42%, 2.25% and −0.55% along a, b and c. The cell then has a = 9.764, b = 4.509 and c = 7.655 Å, with α = 90.0°, β = 94.2° and γ = 90.0°, which is 3.1% larger in volume. The fractional coordinates are left as DFT's.

#### Thermal motion

An atom of mass m has U = Σ E·e·e*/(m·ω²), averaged over the mesh's wave vectors and summed over the branches, where E is a mode's energy with its zero-point part and e the atom's part of its eigenvector. These come from the learned potential's harmonic phonons, on a mesh of 14×8×6. A finite mesh misses a little of the longest waves' motion. At 300 K the distinct sites have the following, in Å², with B = 8π²U for the mean.

| Element and Wyckoff letter | x | y | z | Least U | Middle | Greatest | Mean U | B |
| --- | --- | --- | --- | --- | --- | --- | --- | --- |
| F e | 0.6954 | 0.5531 | 0.9627 | 0.0124 | 0.0207 | 0.0570 | 0.0300 | 2.37 |
| F c | 0.0000 | 0.5000 | 0.0000 | 0.0248 | 0.0348 | 0.0441 | 0.0345 | 2.73 |
| F e | 0.1298 | 0.0034 | 0.1800 | 0.0148 | 0.0178 | 0.0323 | 0.0216 | 1.71 |
| F e | 0.5581 | 0.3395 | 0.6477 | 0.0188 | 0.0330 | 0.0385 | 0.0301 | 2.38 |
| Ba e | 0.1532 | 0.9924 | 0.8492 | 0.0122 | 0.0141 | 0.0166 | 0.0143 | 1.13 |
| Au d | 0.5000 | 0.5000 | 0.0000 | 0.0110 | 0.0121 | 0.0192 | 0.0141 | 1.11 |

| T (K) | Mean U of F | Mean U of Ba | Mean U of Au |
| --- | --- | --- | --- |
| 0 | 0.0053 | 0.0016 | 0.0013 |
| 100 | 0.0109 | 0.0050 | 0.0049 |
| 200 | 0.0194 | 0.0096 | 0.0095 |
| 300 | 0.0283 | 0.0143 | 0.0141 |
| 400 | 0.0373 | 0.0190 | 0.0188 |
| 600 | 0.0556 | 0.0284 | 0.0281 |
| 900 | 0.0830 | 0.0426 | 0.0422 |

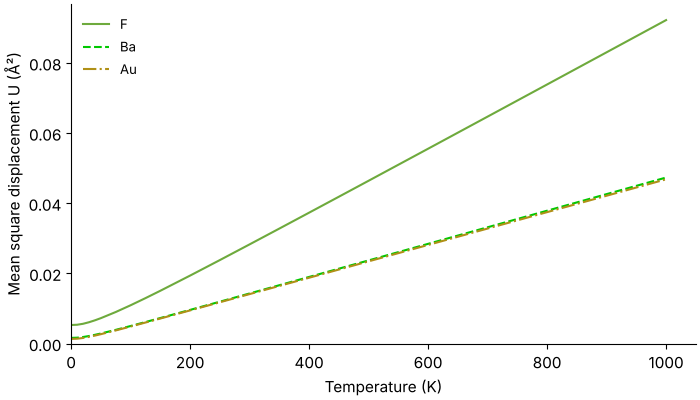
The harmonic mean square displacement along one direction in S6, averaged over directions and over each element's atoms. What remains at 0 K is zero-point motion.

#### The strongest X-ray line, worked through

For 1 1 1, d = 3.5608 Å, so 2θ = 24.99° and sin θ/λ = 0.1404 per Å. Each element's sum is over its atoms in the calculated cell of 20, and holds their phases and thermal factors.

| Element | f (electrons) | Sum, real part | Imaginary part |
| --- | --- | --- | --- |
| F | 7.71 | −2.000 | 0.000 |
| Ba | 48.46 | 3.906 | 0.000 |
| Au | 72.16 | 1.950 | 0.000 |

Adding f times each sum gives |F| = 314.6 electrons. The line's strength is |F|² times the number of equivalent reflections, 4, times the Lorentz and polarisation factor (1 + cos²2θ)/(sin²θ·cos θ) = 39.9. Neutrons have the same form without the factor 1 + cos²2θ.

#### Lines

From 2θ = 3.1° to 70°, 96 distinct reflections reach 1% of the strongest for X-rays or for neutrons. Reflections that overlap are listed apart.

| h k l | d (Å) | 2θ (°) | Equivalents | X-ray F (electrons) | X-ray strength (strongest = 100) | Neutron F (fm) | Neutron strength (strongest = 100) |
| --- | --- | --- | --- | --- | --- | --- | --- |
| 1 0 0 | 9.7380 | 9.07 | 2 | 34.8 | 4.8 | 5.6 | 3.7 |
| 2 0 0 | 4.8690 | 18.21 | 2 | 91.7 | 8.2 | 17.0 | 8.6 |
| 0 1 1 | 3.8823 | 22.89 | 4 | 49.8 | 3.0 | 17.3 | 11.4 |
| 0 0 2 | 3.8171 | 23.29 | 2 | 95.8 | 5.4 | 18.7 | 6.5 |
| 1 1 −1 | 3.6535 | 24.34 | 4 | 81.8 | 7.1 | 11.1 | 4.1 |
| 1 0 −2 | 3.6460 | 24.39 | 2 | 305.6 | 49.6 | 19.5 | 6.4 |
| 1 1 1 | 3.5608 | 24.99 | 4 | 314.6 | 100.0 | 23.4 | 17.6 |
| 1 0 2 | 3.4683 | 25.66 | 2 | 46.7 | 1.0 | 16.6 | 4.2 |
| 2 1 0 | 3.3082 | 26.93 | 4 | 2.7 | 0.0 | 7.0 | 1.4 |
| 3 0 0 | 3.2460 | 27.46 | 2 | 313.7 | 40.7 | 30.6 | 12.6 |
| 2 0 −2 | 3.1172 | 28.61 | 2 | 15.7 | 0.1 | 15.5 | 3.0 |
| 2 1 −1 | 3.0923 | 28.85 | 4 | 263.4 | 51.7 | 4.0 | 0.4 |
| 2 1 1 | 2.9817 | 29.94 | 4 | 58.6 | 2.4 | 22.7 | 11.7 |
| 0 1 2 | 2.9133 | 30.66 | 4 | 35.6 | 0.8 | 22.0 | 10.6 |
| 2 0 2 | 2.9023 | 30.78 | 2 | 274.7 | 24.5 | 3.0 | 0.1 |
| 1 1 −2 | 2.8350 | 31.53 | 4 | 27.9 | 0.5 | 23.8 | 11.7 |
| 1 1 2 | 2.7491 | 32.54 | 4 | 6.8 | 0.0 | 9.4 | 1.7 |
| 3 1 0 | 2.6343 | 34.00 | 4 | 24.4 | 0.3 | 18.6 | 6.3 |
| 3 0 −2 | 2.5676 | 34.92 | 2 | 85.3 | 1.8 | 14.2 | 1.7 |
| 2 1 −2 | 2.5641 | 34.97 | 4 | 15.9 | 0.1 | 16.7 | 4.8 |
| 3 1 −1 | 2.5373 | 35.35 | 4 | 37.5 | 0.7 | 30.0 | 15.0 |
| 3 1 1 | 2.4457 | 36.72 | 4 | 16.8 | 0.1 | 35.3 | 19.5 |
| 3 0 2 | 2.3877 | 37.64 | 2 | 22.9 | 0.1 | 46.9 | 16.4 |
| 0 2 0 | 2.2544 | 39.96 | 2 | 325.4 | 19.4 | 70.1 | 33.0 |
| 0 1 3 | 2.2161 | 40.68 | 4 | 339.7 | 40.7 | 87.7 | 100.0 |
| 1 2 0 | 2.1963 | 41.06 | 4 | 1.0 | 0.0 | 23.8 | 7.3 |
| 1 1 −3 | 2.1914 | 41.16 | 4 | 33.7 | 0.4 | 27.0 | 9.3 |
| 0 2 1 | 2.1621 | 41.74 | 4 | 24.8 | 0.2 | 13.4 | 2.2 |
| 4 1 0 | 2.1422 | 42.15 | 4 | 31.2 | 0.3 | 23.9 | 7.0 |
| 1 1 3 | 2.1316 | 42.37 | 4 | 79.7 | 2.0 | 15.1 | 2.7 |
| 4 0 −2 | 2.1245 | 42.52 | 2 | 314.9 | 15.8 | 82.6 | 41.0 |
| 1 2 1 | 2.1015 | 43.01 | 4 | 27.7 | 0.2 | 25.6 | 7.7 |
| 4 1 −1 | 2.0981 | 43.08 | 4 | 128.5 | 5.1 | 32.3 | 12.3 |
| 2 1 −3 | 2.0675 | 43.75 | 4 | 110.4 | 3.7 | 12.6 | 1.8 |
| 4 1 1 | 2.0287 | 44.63 | 4 | 293.6 | 24.7 | 55.4 | 33.9 |
| 2 1 3 | 1.9701 | 46.03 | 4 | 34.4 | 0.3 | 12.7 | 1.7 |
| 2 2 1 | 1.9610 | 46.26 | 4 | 14.6 | 0.1 | 25.9 | 6.9 |
| 5 0 0 | 1.9476 | 46.60 | 2 | 120.9 | 1.9 | 30.1 | 4.6 |
| 0 2 2 | 1.9411 | 46.76 | 4 | 78.2 | 1.6 | 19.9 | 4.1 |
| 1 2 −2 | 1.9175 | 47.37 | 4 | 245.1 | 15.0 | 18.6 | 3.5 |
| 1 2 2 | 1.8902 | 48.10 | 4 | 50.8 | 0.6 | 29.4 | 8.4 |
| 3 1 −3 | 1.8873 | 48.18 | 4 | 240.9 | 14.0 | 27.7 | 7.4 |
| 3 2 0 | 1.8516 | 49.17 | 4 | 245.9 | 13.9 | 22.9 | 4.9 |
| 1 0 4 | 1.8475 | 49.28 | 2 | 242.3 | 6.7 | 17.2 | 1.4 |
| 2 0 −4 | 1.8230 | 49.99 | 2 | 192.7 | 4.1 | 18.2 | 1.5 |
| 5 0 −2 | 1.7888 | 51.01 | 2 | 13.2 | 0.0 | 30.9 | 4.2 |
| 5 1 0 | 1.7879 | 51.04 | 4 | 10.3 | 0.0 | 16.5 | 2.4 |
| 3 2 1 | 1.7824 | 51.21 | 4 | 24.0 | 0.1 | 15.0 | 2.0 |
| 2 2 2 | 1.7804 | 51.27 | 4 | 249.6 | 13.0 | 27.4 | 6.6 |
| 3 1 3 | 1.7780 | 51.35 | 4 | 255.7 | 13.6 | 31.2 | 8.5 |
| 5 1 −1 | 1.7675 | 51.67 | 4 | 222.5 | 10.2 | 15.0 | 1.9 |
| 2 0 4 | 1.7341 | 52.74 | 2 | 92.6 | 0.8 | 33.8 | 4.7 |
| 5 1 1 | 1.7153 | 53.37 | 4 | 28.4 | 0.2 | 26.0 | 5.5 |
| 1 1 4 | 1.7095 | 53.56 | 4 | 14.2 | 0.0 | 13.5 | 1.5 |
| 3 0 −4 | 1.7007 | 53.86 | 2 | 36.6 | 0.1 | 20.1 | 1.6 |
| 3 2 −2 | 1.6941 | 54.09 | 4 | 59.9 | 0.7 | 29.0 | 6.7 |
| 5 0 2 | 1.6854 | 54.39 | 2 | 221.5 | 4.5 | 4.3 | 0.1 |
| 6 0 0 | 1.6230 | 56.67 | 2 | 236.9 | 4.7 | 41.2 | 6.3 |
| 2 2 −3 | 1.6190 | 56.82 | 4 | 0.6 | 0.0 | 14.5 | 1.6 |
| 2 1 4 | 1.6186 | 56.84 | 4 | 10.7 | 0.0 | 20.0 | 2.9 |
| 3 0 4 | 1.5948 | 57.76 | 2 | 11.3 | 0.0 | 36.2 | 4.7 |
| 4 0 −4 | 1.5586 | 59.24 | 2 | 151.3 | 1.7 | 38.9 | 5.2 |
| 4 2 −2 | 1.5462 | 59.76 | 4 | 232.1 | 8.0 | 49.0 | 16.4 |
| 6 0 −2 | 1.5347 | 60.25 | 2 | 136.3 | 1.3 | 26.4 | 2.4 |
| 3 2 −3 | 1.5280 | 60.55 | 4 | 27.1 | 0.1 | 26.1 | 4.6 |
| 6 1 −1 | 1.5177 | 61.00 | 4 | 5.3 | 0.0 | 21.7 | 3.1 |
| 5 1 −3 | 1.5117 | 61.27 | 4 | 141.8 | 2.8 | 33.6 | 7.4 |
| 3 1 4 | 1.5035 | 61.64 | 4 | 18.4 | 0.0 | 19.3 | 2.4 |
| 4 2 2 | 1.4908 | 62.22 | 4 | 73.4 | 0.7 | 33.5 | 7.2 |
| 6 1 1 | 1.4779 | 62.83 | 4 | 96.8 | 1.2 | 24.0 | 3.7 |
| 0 3 1 | 1.4746 | 62.98 | 4 | 35.9 | 0.2 | 20.3 | 2.6 |
| 5 2 0 | 1.4738 | 63.02 | 4 | 101.8 | 1.4 | 30.6 | 5.9 |
| 1 3 −1 | 1.4611 | 63.63 | 4 | 74.1 | 0.7 | 33.5 | 7.0 |
| 0 2 4 | 1.4566 | 63.85 | 4 | 11.2 | 0.0 | 18.1 | 2.0 |
| 6 0 2 | 1.4556 | 63.90 | 2 | 26.8 | 0.0 | 24.9 | 1.9 |
| 1 3 1 | 1.4550 | 63.93 | 4 | 215.3 | 5.9 | 23.9 | 3.5 |
| 1 2 −4 | 1.4526 | 64.05 | 4 | 99.5 | 1.3 | 21.6 | 2.9 |
| 4 0 4 | 1.4511 | 64.12 | 2 | 232.7 | 3.4 | 37.7 | 4.4 |
| 0 1 5 | 1.4462 | 64.37 | 4 | 96.5 | 1.2 | 13.9 | 1.2 |
| 1 1 −5 | 1.4452 | 64.42 | 4 | 196.0 | 4.8 | 15.0 | 1.4 |
| 1 2 4 | 1.4289 | 65.24 | 4 | 213.2 | 5.5 | 25.8 | 4.0 |
| 4 2 −3 | 1.4196 | 65.72 | 4 | 20.9 | 0.1 | 21.8 | 2.8 |
| 5 1 3 | 1.4186 | 65.77 | 4 | 58.6 | 0.4 | 17.5 | 1.8 |
| 2 2 −4 | 1.4175 | 65.83 | 4 | 189.6 | 4.3 | 11.9 | 0.8 |
| 2 3 −1 | 1.4169 | 65.86 | 4 | 211.8 | 5.4 | 29.4 | 5.1 |
| 1 1 5 | 1.4162 | 65.90 | 4 | 14.5 | 0.0 | 22.8 | 3.1 |
| 5 0 −4 | 1.4161 | 65.91 | 2 | 172.4 | 1.8 | 9.5 | 0.3 |
| 2 3 1 | 1.4058 | 66.45 | 4 | 37.7 | 0.2 | 20.6 | 2.5 |
| 7 0 0 | 1.3911 | 67.24 | 2 | 47.0 | 0.1 | 50.2 | 7.3 |
| 2 2 4 | 1.3745 | 68.17 | 4 | 77.9 | 0.7 | 34.1 | 6.6 |
| 2 1 5 | 1.3607 | 68.96 | 4 | 209.2 | 4.7 | 27.4 | 4.2 |
| 3 1 −5 | 1.3565 | 69.20 | 4 | 110.8 | 1.3 | 0.8 | 0.0 |
| 4 2 3 | 1.3563 | 69.21 | 4 | 27.3 | 0.1 | 22.1 | 2.7 |
| 6 1 −3 | 1.3513 | 69.51 | 4 | 175.8 | 3.3 | 21.2 | 2.5 |
| 5 1 −4 | 1.3511 | 69.52 | 4 | 8.2 | 0.0 | 16.4 | 1.5 |
| 5 2 2 | 1.3499 | 69.59 | 4 | 203.6 | 4.4 | 21.6 | 2.6 |

### Limits

As a test, six supercells were drawn from the harmonic phonons' own distribution of displacements, with zero-point motion. This is the rms force that the harmonic constants miss in them, as a share of the whole, at the first of 100, 300 and 600 K where it passes 40%. A large share need not shift an element's mean frequency much.

| T (K) | All atoms of S6 | F | Ba | Au |
| --- | --- | --- | --- | --- |
| 300 | 35% | 38% | 47% | 22% |
| 600 | 52% | 55% | 61% | 33% |

Texture, absorption, anomalous scattering and diffuse scattering are left out. In S6 52% of the rms force at 600 K isn't harmonic, so its values at that temperature and above are rough. For Ba in S6 47% of the rms force isn't harmonic at 300 K, so that element's motion is rough from there. No separate long-range electric term is added to the phonons, so the splitting of longitudinal from transverse optical modes is missing at Γ and rough near it.

## Local structure and the atoms' vibrations of polymorph S6

The phonons here are calculated in the learned interatomic potential that was used for the structure search.

Total scattering and X-ray absorption fine structure see distances between atoms, blurred by vibration. Neighbours tend to move together, so the blur is less than their separate motions would give. For two atoms joined by the unit vector d, the mean square relative displacement is σ² = d·U₁·d + d·U₂·d − 2⟨(d·u₁)(d·u₂)⟩, where U is an atom's own mean square displacement and the last term is summed over all the phonons with their phases.

### Polymorph S6

The phonons are the learned potential's, from a supercell of 340 atoms and a mesh of 14×8×6 wave vectors. Distances are those of its static structure, with no thermal expansion.

#### Near contacts

Each row is a set of contacts that symmetry makes equal, in the first shell of its two elements. Two elements are listed if their shortest distance is within 1.25 times the larger of their nearest-neighbour distances. A shell ends at the widest gap in their distances that begins within 1.35 times the shortest. σ² is in Å². The last column is the share of the two atoms' separate motion at 300 K that their moving together removes.

| Pair | Length (Å) | In the primitive cell | σ² at 20 K | σ² at 100 K | σ² at 200 K | σ² at 300 K | σ² at 450 K | σ² at 600 K | Correlation |
| --- | --- | --- | --- | --- | --- | --- | --- | --- | --- |
| Ba–F | 2.548 | 4 | 0.0037 | 0.0043 | 0.0059 | 0.0079 | 0.0112 | 0.0147 | 72% |
| Ba–F | 2.569 | 4 | 0.0039 | 0.0045 | 0.0062 | 0.0084 | 0.0120 | 0.0157 | 71% |
| Ba–F | 2.573 | 4 | 0.0039 | 0.0046 | 0.0065 | 0.0088 | 0.0126 | 0.0165 | 73% |
| Ba–F | 2.707 | 4 | 0.0060 | 0.0080 | 0.0129 | 0.0184 | 0.0269 | 0.0356 | 60% |
| Ba–F | 2.790 | 4 | 0.0050 | 0.0069 | 0.0111 | 0.0157 | 0.0229 | 0.0303 | 49% |
| Ba–F | 2.829 | 4 | 0.0056 | 0.0086 | 0.0143 | 0.0206 | 0.0302 | 0.0400 | 54% |
| Ba–F | 2.882 | 4 | 0.0077 | 0.0132 | 0.0231 | 0.0337 | 0.0499 | 0.0663 | 10% |
| Ba–F | 2.887 | 4 | 0.0052 | 0.0084 | 0.0142 | 0.0205 | 0.0301 | 0.0398 | 34% |
| Ba–F | 2.974 | 4 | 0.0101 | 0.0215 | 0.0398 | 0.0587 | 0.0874 | 0.1162 | −9% |
| Ba–F | 2.977 | 4 | 0.0100 | 0.0217 | 0.0400 | 0.0591 | 0.0880 | 0.1170 | −11% |
| Ba–F | 3.323 | 4 | 0.0110 | 0.0270 | 0.0507 | 0.0751 | 0.1120 | 0.1491 | −7% |
| Au–F | 1.918 | 4 | 0.0016 | 0.0017 | 0.0017 | 0.0019 | 0.0023 | 0.0028 | 95% |
| Au–F | 1.919 | 4 | 0.0016 | 0.0016 | 0.0017 | 0.0019 | 0.0023 | 0.0028 | 91% |

Where a shell is narrow, a measurement sees its thermal σ² and the static variance of its lengths added together. By kind, and split at any gap of over 0.2 Å, these are:

| Pair | Contacts in the primitive cell | Mean length (Å) | Static variance (Å²) | Thermal σ² at 20 K (Å²) | At 300 K | Range of lengths (Å) | Range of σ² at 300 K |
| --- | --- | --- | --- | --- | --- | --- | --- |
| Ba–F from 2.55 Å | 40 | 2.774 | 0.0247 | 0.0061 | 0.0252 | 2.548 to 2.977 | 0.0079 to 0.0591 |
| Ba–F from 3.32 Å | 4 | 3.323 | 0.0000 | 0.0110 | 0.0751 | 3.323 to 3.323 | 0.0751 to 0.0751 |
| Au–F | 8 | 1.918 | 0.0000 | 0.0016 | 0.0019 | 1.918 to 1.919 | 0.0019 to 0.0019 |

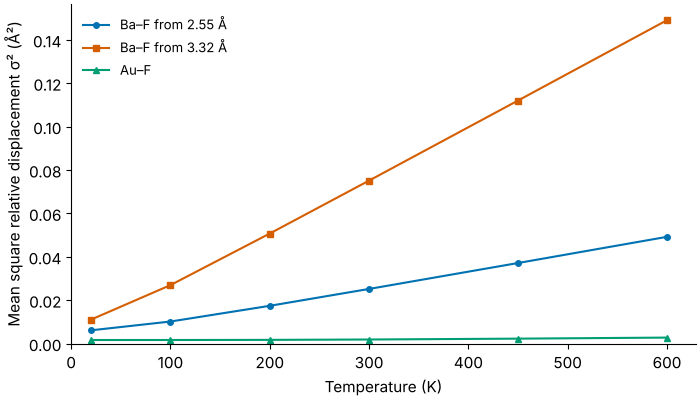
The mean σ² of each kind of near contact in S6. A stiff bond has a small value that rises slowly.

#### Pair distribution

Every pair within 13.5 Å adds a Gaussian of variance σ² at its distance. With ρᵢⱼ(r) the pairs of two elements per Å and per atom, each counted from both of its atoms, ρ the atoms per Å³ and w an element's weight, G(r) = Σ wᵢ·wⱼ·ρᵢⱼ(r)/(⟨w⟩²·r) − 4πr·ρ. Here ρ = 1/16.408. For X-rays w is taken as the atomic number, and for neutrons it is the natural element's scattering length in pymatgen's table. At 300 K, in 1/Å²:

| r (Å) | X-rays | neutrons |
| --- | --- | --- |
| 1.20 | −0.92 | −0.92 |
| 1.30 | −1.00 | −1.00 |
| 1.40 | −1.07 | −1.07 |
| 1.50 | −1.15 | −1.15 |
| 1.60 | −1.23 | −1.23 |
| 1.70 | −1.30 | −1.30 |
| 1.80 | −1.27 | −1.25 |
| 1.90 | 2.44 | 3.18 |
| 2.00 | −0.84 | −0.71 |
| 2.10 | −1.61 | −1.61 |
| 2.20 | −1.68 | −1.68 |
| 2.30 | −1.71 | −1.70 |
| 2.40 | −1.40 | −1.28 |
| 2.50 | −0.29 | 0.28 |
| 2.60 | 0.39 | 1.81 |
| 2.70 | 0.23 | 2.52 |
| 2.80 | 0.30 | 3.13 |
| 2.90 | 0.11 | 2.72 |
| 3.00 | −0.48 | 1.49 |
| 3.10 | −1.08 | 0.41 |
| 3.20 | −1.50 | −0.25 |
| 3.30 | −1.82 | −0.70 |
| 3.40 | −2.08 | −1.09 |
| 3.50 | −2.30 | −1.45 |
| 3.60 | −2.33 | −1.72 |
| 3.70 | −1.81 | −1.75 |
| 3.80 | −0.66 | −1.10 |
| 3.90 | 0.17 | −1.03 |
| 4.00 | 0.87 | −1.02 |
| 4.10 | 2.51 | −0.43 |
| 4.20 | 4.45 | 0.30 |
| 4.30 | 6.69 | 1.13 |
| 4.40 | 8.20 | 1.77 |
| 4.50 | 6.15 | 1.52 |
| 4.60 | 2.15 | 0.65 |
| 4.70 | −0.51 | −0.04 |
| 4.80 | −1.42 | −0.18 |
| 4.90 | −1.43 | 0.19 |
| 5.00 | −1.13 | 0.80 |
| 5.10 | −0.91 | 1.28 |
| 5.20 | −0.99 | 1.37 |
| 5.30 | −1.39 | 0.98 |
| 5.40 | −1.93 | 0.29 |
| 5.50 | −2.32 | −0.39 |
| 5.60 | −2.24 | −0.87 |
| 5.70 | −1.61 | −1.13 |
| 5.80 | −0.96 | −1.29 |
| 5.90 | −0.91 | −1.40 |
| 6.00 | −1.23 | −1.37 |
| 6.10 | −1.21 | −1.12 |
| 6.20 | −0.84 | −0.80 |
| 6.30 | −0.77 | −0.52 |
| 6.40 | −1.11 | −0.20 |
| 6.50 | −1.13 | 0.29 |
| 6.60 | −0.49 | 0.96 |
| 6.70 | 0.30 | 1.50 |
| 6.80 | 0.75 | 1.54 |
| 6.90 | 0.49 | 1.00 |
| 7.00 | −0.50 | 0.23 |
| 7.10 | −1.01 | −0.27 |
| 7.20 | 0.02 | −0.30 |
| 7.30 | 1.87 | −0.10 |
| 7.40 | 3.08 | 0.02 |
| 7.50 | 3.50 | 0.08 |
| 7.60 | 3.64 | 0.24 |
| 7.70 | 3.30 | 0.42 |
| 7.80 | 2.23 | 0.47 |
| 7.90 | 0.93 | 0.35 |
| 8.00 | −0.12 | 0.13 |

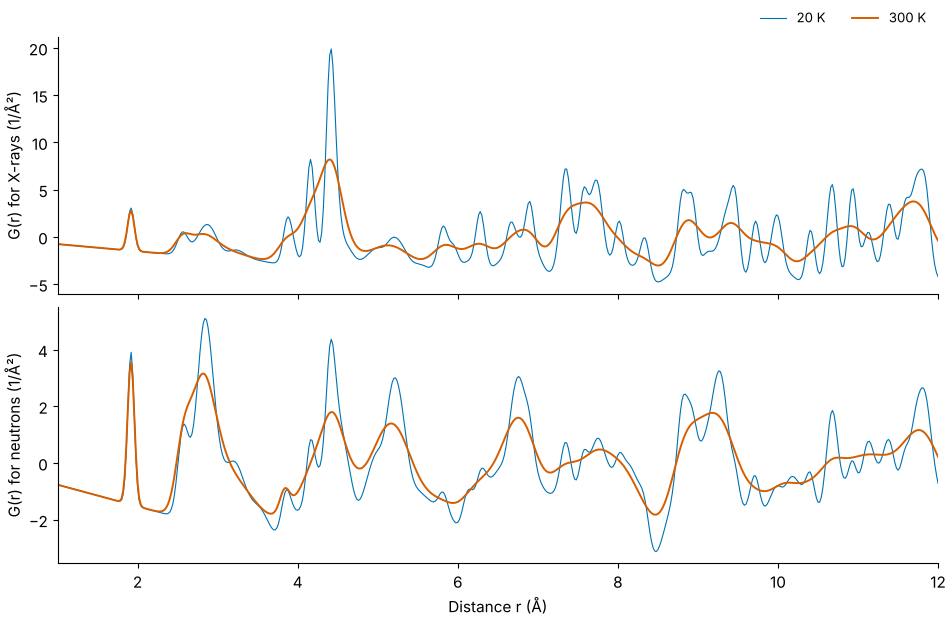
The reduced pair distribution function of S6 at 20 and 300 K, weighted for X-rays and for neutrons. The peaks' widths come from harmonic vibration alone, with no instrument's blur.

#### Kinetic energies and isotopes

An atom's kinetic energy K is half of its share of every mode's energy, and its mean force constant is its mass times its mean square angular frequency. K exceeds the classical 3kT/2 by an amount that, when hot, goes as the force constant over the mass, so among one element's sites the stiffest draws the heavy isotopes most. Modes too soft to count elsewhere are given their classical energy here. For a nominal isotope one unit heavier than the element's mean mass m, whether or not it has one, ln β = (K/kT − 3/2)/(m + 1), to first order in the mass. For the first site below at 300 K that is (48.058/25.852 − 1.5)/(19.00 + 1) = 17.95×10⁻³. Between two phases at equilibrium the difference of their 1000 ln β is the vibrational part of the fractionation, per thousand. In the heaviest elements the nucleus's size matters more.

| Element | Atoms | Nearest neighbour (Å) | K at 20 K (meV) | K at 300 K | K at 600 K | Force constant (N/m) | 1000 ln β at 300 K | At 600 K |
| --- | --- | --- | --- | --- | --- | --- | --- | --- |
| F | 4 | 1.919 | 29.088 | 48.058 | 82.550 | 155 | 17.95 | 4.83 |
| F | 2 | 2.829 | 16.309 | 41.404 | 78.891 | 40 | 5.08 | 1.29 |
| F | 4 | 2.548 | 23.448 | 43.860 | 80.162 | 79 | 9.83 | 2.52 |
| F | 4 | 1.918 | 28.625 | 47.862 | 82.439 | 151 | 17.57 | 4.72 |
| Ba | 4 | 2.548 | 9.884 | 39.838 | 78.092 | 117 | 0.30 | 0.07 |
| Au | 2 | 1.918 | 13.880 | 42.371 | 79.492 | 622 | 0.70 | 0.19 |

### Limits

As a test, six supercells were drawn from the harmonic phonons' own distribution of displacements, with zero-point motion. This is the rms force that the harmonic constants miss in them, as a share of the whole, at the first of 100, 300 and 600 K where it passes 40%. A large share need not shift an element's mean frequency much.

| T (K) | All atoms of S6 | F | Ba | Au |
| --- | --- | --- | --- | --- |
| 300 | 35% | 38% | 47% | 22% |
| 600 | 52% | 55% | 61% | 33% |

The motion is harmonic, so the peaks are symmetric. These values have no error bar of their own. In S6 52% of the rms force at 600 K isn't harmonic, so its values at that temperature and above are rough. For Ba in S6 47% of the rms force isn't harmonic at 300 K, so that element's motion is rough from there. No separate long-range electric term is added to the phonons, so the splitting of longitudinal from transverse optical modes is missing at Γ and rough near it.

## Optical properties of Ba2AuF7 in polymorph S6

It is one ordered structure, in space group P21/c.

#### Set-up

The cell has 20 atoms, and these vectors in Å, which fix the axes x, y and z and all fractional coordinates: a₁ = (0.0000, 4.4096, 0.0000); a₂ = (-0.5696, 0.0000, 7.6762); a₃ = (9.6277, 0.0000, -0.0120). The ground state is that of r²SCAN+rVV10 in VASP, at 600 eV on a 5×3×3 mesh, with 176 valence electrons.

```
       N       E                     dE             d eps       ncg     rms          rms(c)
DAV:   1    -0.308780539649E+03   -0.30878E+03   -0.42171E+00  5110   0.195E+01    0.919E+00
DAV:   2    -0.308757363287E+03    0.23176E-01   -0.32299E-01  5720   0.779E+00    0.428E+00
DAV:   3    -0.308755677148E+03    0.16861E-02   -0.76049E-02  5720   0.196E+00    0.135E+00
DAV:   4    -0.308755042303E+03    0.63485E-03   -0.99996E-03  5720   0.111E+00    0.444E-01
DAV:   5    -0.308755080454E+03   -0.38151E-04   -0.13310E-03  6088   0.319E-01    0.823E-02
DAV:   6    -0.308755093840E+03   -0.13386E-04   -0.27144E-04  5448   0.139E-01    0.229E-02
DAV:   7    -0.308755096434E+03   -0.25942E-05   -0.22758E-05  2832   0.458E-02
   1 F= -.30875510E+03 E0= -.30875510E+03  d E =-.355075E-15
```

Its density was then held while many empty bands were found on other meshes. ε₂ is the sum of the squared dipoles of all the vertical transitions at each energy, integrated by tetrahedra, and ε₁ follows from it by the Kramers–Kronig relation. This treats electrons and holes as independent, so it has no excitons, no local fields and no transitions that need a phonon. These are the optical run's main settings.

```
ENCUT = 600
NBANDS = 193
ISMEAR = -5
SIGMA = 0.03
METAGGA = R2SCAN
LUSE_VDW = True
BPARAM = 11.95
CPARAM = 0.0093
ICHARG = 11
LOPTICS = True
OMEGAMAX = 120
NEDOS = 12001
CSHIFT = 1e-06
```

#### Convergence

On the 5×3×2 mesh VASP's real part begins with the static tensor:

```
  frequency dependent      REAL DIELECTRIC FUNCTION (independent particle, no local field effects) density-density
     E(ev)        X           Y           Z          XY          YZ          ZX
    0.000000    2.992710    2.734789    2.606455    0.000000    0.000000    0.000863
```

On the 7×4×3 mesh VASP's real part begins with the static tensor:

```
  frequency dependent      REAL DIELECTRIC FUNCTION (independent particle, no local field effects) density-density
     E(ev)        X           Y           Z          XY          YZ          ZX
    0.000000    2.998658    2.743350    2.616668    0.000000    0.000000    0.000620
```

| Mesh | Distinct points | Bands | Complete to (eV) | Least direct gap (eV) | ε₁(0) along x | Along y | Along z | Mean |
| --- | --- | --- | --- | --- | --- | --- | --- | --- |
| 5×3×2 | 12 | 196 | 25.12 | 2.486 | 2.993 | 2.735 | 2.607 | 2.778 |
| 7×4×3 | 28 | 200 | 26.01 | 2.486 | 2.999 | 2.743 | 2.617 | 2.786 |

A run is complete up to its top band's lowest level, measured from the valence top. VASP rounds the number of bands up to suit its processors, so two meshes can have unlike numbers. The finer mesh is the one used from here on. As a check, the static limit was also summed directly from the dipoles at the mesh's points, as ε = 1 + (8π e²/V) Σ w r²/ΔE, where r² is the squared dipole as a mean over x, y and z, with e² = 14.400 eV Å, V = 325.86 Å³ and w each point's weight with its spins. That gives 2.784, against 2.786 from VASP. Up to 23 eV, where both runs are complete, this sum is 2.677 on the coarser mesh and 2.675 on the finer. The table shows how this sum and the oscillator strengths build up with the transitions' energy.

| Up to (eV) | ε₁(0) so far | Electrons' worth of strength |
| --- | --- | --- |
| 3 | 1.056 | 0.10 |
| 4 | 1.105 | 0.25 |
| 5 | 1.151 | 0.45 |
| 6 | 1.253 | 1.17 |
| 7 | 1.495 | 3.49 |
| 8 | 1.525 | 3.89 |
| 9 | 1.589 | 5.01 |
| 10 | 1.699 | 7.38 |
| 12 | 1.987 | 15.59 |
| 14 | 2.163 | 22.48 |
| 16 | 2.257 | 27.43 |
| 18 | 2.377 | 35.86 |
| 20 | 2.545 | 50.22 |
| 22 | 2.640 | 59.98 |
| 24 | 2.704 | 68.03 |
| 26 | 2.744 | 73.88 |
| 28 | 2.765 | 77.49 |
| 30 | 2.774 | 79.15 |
| all | 2.784 | 84.05 |

A complete set of bands would give about the cell's 176 electrons, so 92 are missing, all in transitions above 26.01 eV. One electron's strength at the energy ΔE adds (4π e² ħ²/mV)/ΔE² = 4.23 eV²/ΔE² to the static permittivity. So the permittivity here is too low, by at most 92 × 4.23/26.01² = 0.58, and by less as far as those transitions lie higher.

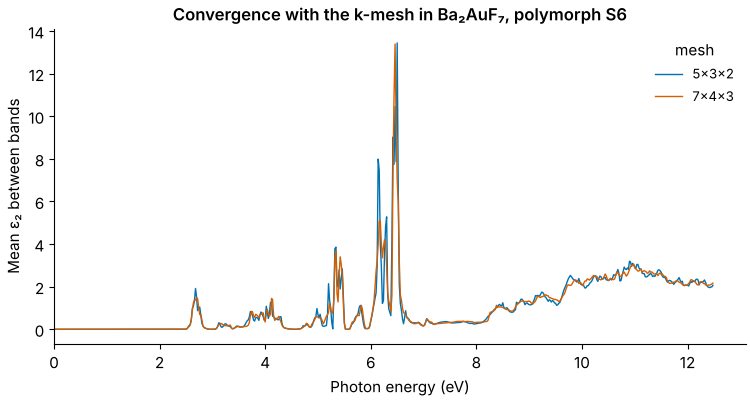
The mean ε₂ of transitions between bands on each k-mesh, as calculated, with no shift and no further smoothing.

#### The gap

The band edges were sought on the finer mesh and in a further run at the held density, at Γ and at the band edges' own points. These are VASP's levels in eV round the gap, where the edges and the least direct gap lie.

```
 k-point     2 :       0.0000    0.0000   -0.5000
  band No.  band energies     occupation
     87       0.7272      2.00000
     88       0.7301      2.00000
     89       3.2317      0.00000
     90       3.2564      0.00000
 k-point     3 :       0.2500    0.0000    0.0000
  band No.  band energies     occupation
     87       0.6092      2.00000
     88       0.6465      2.00000
     89       3.1858      0.00000
     90       3.2039      0.00000
 k-point     1 :       0.0000    0.0000    0.0000
  band No.  band energies     occupation
     87       0.7142      2.00000
     88       0.7166      2.00000
     89       3.2028      0.00000
     90       3.2297      0.00000
```

So r²SCAN+rVV10 has the valence top at (0, 0, -0.5) and the conduction bottom at (0.25, 0, 0), and its gap is 3.1858 − 0.7301 = 2.456 eV. The least direct gap is 2.486 eV, at Γ.

A semilocal functional tends to make gaps too narrow, so the levels were calculated again in the hybrid HSE06. A gap needs fewer k-points than a spectrum does. It was run at 500 eV on a 4×2×2 mesh, with the band edges' own points added at no weight where the mesh lacks them. r²SCAN was run first with the same settings and no rVV10, to give the starting orbitals and a gap to compare with.

```
 k-point     7 :       0.0000    0.0000    0.5000
  band No.  band energies     occupation
     87       0.7444      2.00000
     88       0.7482      2.00000
     89       3.2425      0.00000
     90       3.2673      0.00000
 k-point     2 :       0.2500    0.0000    0.0000
  band No.  band energies     occupation
     87       0.6279      2.00000
     88       0.6647      2.00000
     89       3.1972      0.00000
     90       3.2153      0.00000
 k-point     1 :       0.0000    0.0000    0.0000
  band No.  band energies     occupation
     87       0.7321      2.00000
     88       0.7344      2.00000
     89       3.2142      0.00000
     90       3.2409      0.00000
```

Its gap is 3.1972 − 0.7482 = 2.449 eV, and its least direct gap among these few points 2.480 eV. The hybrid then took these settings and cycles.

```
ENCUT = 500
NBANDS = 96
GGA = PE
LHFCALC = True
HFSCREEN = 0.20787
PRECFOCK = Fast
```

```
       N       E                     dE             d eps       ncg     rms          rms(c)
DAV:   1    -0.120087374327E+03   -0.12009E+03   -0.40744E+00  3492   0.148E+01    0.958E+00
DAV:   2    -0.120134926369E+03   -0.47552E-01   -0.26779E-01  4188   0.472E+00    0.855E+00
DAV:   3    -0.120134054943E+03    0.87143E-03   -0.23726E-02  4152   0.153E+00    0.683E+00
DAV:   4    -0.120132757182E+03    0.12978E-02   -0.95655E-04  1600   0.659E-01    0.544E+00
DAV:   5    -0.120132294553E+03    0.46263E-03   -0.28262E-03  2244   0.402E-01    0.411E+00
DAV:   6    -0.120132054964E+03    0.23959E-03   -0.87149E-04  1656   0.333E-01    0.303E+00
DAV:   7    -0.120131905114E+03    0.14985E-03   -0.47673E-04  1444   0.266E-01
   1 F= -.12013191E+03 E0= -.12013191E+03  d E =-.646736E-28
```

These are its levels at every point that was run.

```
 k-point     1 :       0.0000    0.0000    0.0000
  band No.  band energies     occupation
     87      -0.2532      2.00000
     88      -0.2510      2.00000
     89       3.7827      0.00000
     90       3.8018      0.00000
 k-point     2 :       0.2500    0.0000    0.0000
  band No.  band energies     occupation
     87      -0.3657      2.00000
     88      -0.3263      2.00000
     89       3.7641      0.00000
     90       3.7794      0.00000
 k-point     3 :       0.5000    0.0000    0.0000
  band No.  band energies     occupation
     87      -0.4026      2.00000
     88      -0.4026      2.00000
     89       3.7735      0.00000
     90       3.7735      0.00000
 k-point     4 :       0.0000    0.5000    0.0000
  band No.  band energies     occupation
     87      -0.3696      2.00000
     88      -0.3696      2.00000
     89       3.7787      0.00000
     90       3.7787      0.00000
 k-point     5 :       0.2500    0.5000    0.0000
  band No.  band energies     occupation
     87      -0.3813      2.00000
     88      -0.3813      2.00000
     89       3.7757      0.00000
     90       3.7757      0.00000
 k-point     6 :       0.5000    0.5000    0.0000
  band No.  band energies     occupation
     87      -0.3864      2.00000
     88      -0.3864      2.00000
     89       3.7877      0.00000
     90       3.7877      0.00000
 k-point     7 :       0.0000    0.0000    0.5000
  band No.  band energies     occupation
     87      -0.2417      2.00000
     88      -0.2385      2.00000
     89       3.8106      0.00000
     90       3.8260      0.00000
 k-point     8 :       0.2500    0.0000    0.5000
  band No.  band energies     occupation
     87      -0.3657      2.00000
     88      -0.3191      2.00000
     89       3.7939      0.00000
     90       3.8037      0.00000
 k-point     9 :       0.5000    0.0000    0.5000
  band No.  band energies     occupation
     87      -0.4008      2.00000
     88      -0.4008      2.00000
     89       3.8027      0.00000
     90       3.8027      0.00000
 k-point    10 :       0.0000    0.5000    0.5000
  band No.  band energies     occupation
     87      -0.3634      2.00000
     88      -0.3634      2.00000
     89       3.7995      0.00000
     90       3.7995      0.00000
 k-point    11 :       0.2500    0.5000    0.5000
  band No.  band energies     occupation
     87      -0.3839      2.00000
     88      -0.3839      2.00000
     89       3.8003      0.00000
     90       3.8003      0.00000
 k-point    12 :       0.5000    0.5000    0.5000
  band No.  band energies     occupation
     87      -0.3875      2.00000
     88      -0.3875      2.00000
     89       3.8168      0.00000
     90       3.8168      0.00000
```

The valence top lies at (0, 0, 0.5) and the conduction bottom at (0.25, 0, 0), so the gap is 3.7641 − (-0.2385) = 4.003 eV. Among these points the least direct gap is 4.034 eV, at Γ. At the same settings the hybrid thus changes the gap by +1.554 eV. Those settings, with no rVV10, a lower cutoff and fewer points, take the gap from r²SCAN+rVV10's 2.456 to 2.449 eV, which no error bar here covers. Against the gap of the spectrum's own bands, HSE06's lies 4.0026 − 2.4557 = 1.5469 eV higher. Moving all their empty levels up by that puts their least direct gap at 2.486 + 1.547 = 4.03 eV.

For an error bar both were run again on a 3×2×2 mesh. First r²SCAN, then HSE06:

```
 k-point     5 :       0.0000    0.0000    0.5000
  band No.  band energies     occupation
     87       0.7446      2.00000
     88       0.7484      2.00000
     89       3.2423      0.00000
     90       3.2671      0.00000
 k-point     2 :       0.3333    0.0000    0.0000
  band No.  band energies     occupation
     87       0.6238      2.00000
     88       0.6430      2.00000
     89       3.1961      0.00000
     90       3.2129      0.00000
```

```
 k-point     5 :       0.0000    0.0000    0.5000
  band No.  band energies     occupation
     87      -0.2440      2.00000
     88      -0.2410      2.00000
     89       3.8113      0.00000
     90       3.8266      0.00000
 k-point     2 :       0.3333    0.0000    0.0000
  band No.  band energies     occupation
     87      -0.3736      2.00000
     88      -0.3548      2.00000
     89       3.7636      0.00000
     90       3.7791      0.00000
```

Here the gaps are 3.1961 − 0.7484 = 2.448 eV and 3.7636 − (-0.2410) = 4.005 eV, so the hybrid's change is +1.557 eV. HSE06's gaps on the two meshes differ by |4.0026 − 4.0046| = 0.0020 eV.

Heavy atoms' orbitals make up part of the band edges, so r²SCAN was also run with spinors and spin–orbit coupling, self-consistently on a 3×2×2 mesh with the band edges' own points added. Without the coupling it gave edges that are already printed above. These are the edges with it, where each level holds one electron.

```
 k-point     5 :       0.0000    0.0000    0.5000
  band No.  band energies     occupation
    173       0.7116      1.00000
    174       0.7116      1.00000
    175       0.8155      1.00000
    176       0.8155      1.00000
    177       3.2773      0.00000
    178       3.2773      0.00000
    179       3.3155      0.00000
    180       3.3155      0.00000
 k-point     9 :       0.2500    0.0000    0.0000
  band No.  band energies     occupation
    173       0.6408      1.00000
    174       0.6408      1.00000
    175       0.6866      1.00000
    176       0.6866      1.00000
    177       3.2353      0.00000
    178       3.2353      0.00000
    179       3.2612      0.00000
    180       3.2612      0.00000
```

The gap goes from 3.1961 − 0.7484 = 2.448 eV to 3.2353 − 0.8155 = 2.420 eV, a change of -0.028 eV. Added to HSE06's gap, that gives 3.97 eV. The spectrum below leaves the coupling out.

#### Which transitions are allowed

A transition's oscillator strength along an axis is f = ΔE |r|² / (ħ²/2m), with r the dipole between its two states, read from VASP's file WAVEDER. It is added up over degenerate levels, for one spin. ħ²/2m is 3.810 eV Å². Here and below, physical constants are CODATA's. V1 is the highest filled band and C1 the lowest empty one. Here a transition counts as allowed if f reaches 0.05 along some axis, as forbidden if it stays under 0.001, and as weak in between. These are the lowest at the points of the further run, among those from at most the 11 highest filled bands to at most the 7 lowest empty ones, with r²SCAN+rVV10's own energies.

At Γ:

| ΔE (eV) | From | To | r² along x, y, z (Å²) | f along x | f along y | f along z | Kind |
| --- | --- | --- | --- | --- | --- | --- | --- |
| 2.486 | V1 (F p 96%) | C1 (Au d 56% and F p 41%) | 0.0003, 0.0000, 0.0006 | 0.0002 | 0.0000 | 0.0004 | forbidden |
| 2.489 | V2 (F p 96%) | C1 (Au d 56% and F p 41%) | 0.0000, 0.0000, 0.0000 | 0.0000 | 0.0000 | 0.0000 | forbidden |
| 2.513 | V1 (F p 96%) | C2 (Au d 56% and F p 41%) | 0.0000, 0.0160, 0.0000 | 0.0000 | 0.0106 | 0.0000 | weak |
| 2.515 | V2 (F p 96%) | C2 (Au d 56% and F p 41%) | 0.0009, 0.0000, 0.0232 | 0.0006 | 0.0000 | 0.0153 | weak |
| 2.625 | V3 (F p 98%) | C1 (Au d 56% and F p 41%) | 0.0010, 0.0000, 0.0004 | 0.0007 | 0.0000 | 0.0003 | forbidden |
| 2.652 | V3 (F p 98%) | C2 (Au d 56% and F p 41%) | 0.0000, 0.0000, 0.0000 | 0.0000 | 0.0000 | 0.0000 | forbidden |
| 2.674 | V4 (F p 98%) | C1 (Au d 56% and F p 41%) | 0.1609, 0.0000, 0.0027 | 0.1129 | 0.0000 | 0.0019 | allowed |
| 2.701 | V4 (F p 98%) | C2 (Au d 56% and F p 41%) | 0.0000, 0.0009, 0.0000 | 0.0000 | 0.0006 | 0.0000 | forbidden |
| 2.800 | V5 (F p 99%) | C1 (Au d 56% and F p 41%) | 0.0000, 0.0068, 0.0000 | 0.0000 | 0.0050 | 0.0000 | weak |
| 2.827 | V5 (F p 99%) | C2 (Au d 56% and F p 41%) | 0.0710, 0.0000, 0.0005 | 0.0527 | 0.0000 | 0.0004 | allowed |
| 2.851 | V6 (F p 98%) | C1 (Au d 56% and F p 41%) | 0.0000, 0.0014, 0.0000 | 0.0000 | 0.0011 | 0.0000 | weak |
| 2.878 | V6 (F p 98%) | C2 (Au d 56% and F p 41%) | 0.1991, 0.0000, 0.0043 | 0.1504 | 0.0000 | 0.0033 | allowed |

At (0, 0, -0.5):

| ΔE (eV) | From | To | r² along x, y, z (Å²) | f along x | f along y | f along z | Kind |
| --- | --- | --- | --- | --- | --- | --- | --- |
| 2.502 | V1 (F p 95%) | C1 (Au d 55% and F p 42%) | 0.0000, 0.0000, 0.0000 | 0.0000 | 0.0000 | 0.0000 | forbidden |
| 2.505 | V2 (F p 95%) | C1 (Au d 55% and F p 42%) | 0.0000, 0.0000, 0.0000 | 0.0000 | 0.0000 | 0.0000 | forbidden |
| 2.526 | V1 (F p 95%) | C2 (Au d 56% and F p 42%) | 0.0000, 0.0000, 0.0000 | 0.0000 | 0.0000 | 0.0000 | forbidden |
| 2.529 | V2 (F p 95%) | C2 (Au d 56% and F p 42%) | 0.0000, 0.0000, 0.0000 | 0.0000 | 0.0000 | 0.0000 | forbidden |
| 2.645 | V3 (F p 98%) | C1 (Au d 55% and F p 42%) | 0.0000, 0.0000, 0.0000 | 0.0000 | 0.0000 | 0.0000 | forbidden |
| 2.670 | V3 (F p 98%) | C2 (Au d 56% and F p 42%) | 0.0000, 0.0000, 0.0000 | 0.0000 | 0.0000 | 0.0000 | forbidden |
| 2.719 | V4 (F p 96%) | C1 (Au d 55% and F p 42%) | 0.0000, 0.0000, 0.0000 | 0.0000 | 0.0000 | 0.0000 | forbidden |
| 2.744 | V4 (F p 96%) | C2 (Au d 56% and F p 42%) | 0.0000, 0.0000, 0.0000 | 0.0000 | 0.0000 | 0.0000 | forbidden |
| 2.830 | V5 (F p 98%) | C1 (Au d 55% and F p 42%) | 0.0000, 0.0000, 0.0000 | 0.0000 | 0.0000 | 0.0000 | forbidden |
| 2.855 | V5 (F p 98%) | C2 (Au d 56% and F p 42%) | 0.0000, 0.0000, 0.0000 | 0.0000 | 0.0000 | 0.0000 | forbidden |
| 2.936 | V6 (F p 96%) | C1 (Au d 55% and F p 42%) | 0.0000, 0.0000, 0.0000 | 0.0000 | 0.0000 | 0.0000 | forbidden |
| 2.960 | V6 (F p 96%) | C2 (Au d 56% and F p 42%) | 0.0000, 0.0000, 0.0000 | 0.0000 | 0.0000 | 0.0000 | forbidden |

At (0.25, 0, 0):

| ΔE (eV) | From | To | r² along x, y, z (Å²) | f along x | f along y | f along z | Kind |
| --- | --- | --- | --- | --- | --- | --- | --- |
| 2.539 | V1 (F p 97%) | C1 (Au d 56% and F p 41%) | 0.0000, 0.0000, 0.0000 | 0.0000 | 0.0000 | 0.0000 | forbidden |
| 2.557 | V1 (F p 97%) | C2 (Au d 56% and F p 41%) | 0.0054, 0.0000, 0.0094 | 0.0036 | 0.0000 | 0.0063 | weak |
| 2.577 | V2 (F p 98%) | C1 (Au d 56% and F p 41%) | 0.0013, 0.0000, 0.0004 | 0.0009 | 0.0000 | 0.0003 | forbidden |
| 2.595 | V2 (F p 98%) | C2 (Au d 56% and F p 41%) | 0.0000, 0.0000, 0.0000 | 0.0000 | 0.0000 | 0.0000 | forbidden |
| 2.617 | V3 (F p 98%) | C1 (Au d 56% and F p 41%) | 0.0000, 0.0002, 0.0000 | 0.0000 | 0.0002 | 0.0000 | forbidden |
| 2.635 | V3 (F p 98%) | C2 (Au d 56% and F p 41%) | 0.0700, 0.0000, 0.0020 | 0.0484 | 0.0000 | 0.0014 | weak |
| 2.649 | V4 (F p 97%) | C1 (Au d 56% and F p 41%) | 0.0000, 0.0001, 0.0000 | 0.0000 | 0.0000 | 0.0000 | forbidden |
| 2.667 | V4 (F p 97%) | C2 (Au d 56% and F p 41%) | 0.1144, 0.0000, 0.0047 | 0.0800 | 0.0000 | 0.0033 | allowed |
| 2.706 | V5 (F p 98%) | C1 (Au d 56% and F p 41%) | 0.1468, 0.0000, 0.0000 | 0.1042 | 0.0000 | 0.0000 | allowed |
| 2.724 | V5 (F p 98%) | C2 (Au d 56% and F p 41%) | 0.0000, 0.0001, 0.0000 | 0.0000 | 0.0001 | 0.0000 | forbidden |
| 2.754 | V6 (F p 98%) | C1 (Au d 56% and F p 41%) | 0.0522, 0.0000, 0.0004 | 0.0377 | 0.0000 | 0.0003 | weak |
| 2.772 | V6 (F p 98%) | C2 (Au d 56% and F p 41%) | 0.0000, 0.0007, 0.0000 | 0.0000 | 0.0005 | 0.0000 | forbidden |

The lowest transition, at Γ, goes from F p 96% to Au d 56% and F p 41%. It is forbidden. The lowest allowed one at the points listed lies 0.181 eV higher, at (0.25, 0, 0).

#### The spectrum

These are rows of VASP's imaginary part, every 0.1 eV and then every 0.5, on the 7×4×3 mesh, from just under the gap, before any shift.

```
  frequency dependent IMAGINARY DIELECTRIC FUNCTION (independent particle, no local field effects) density-density
     E(ev)      X         Y         Z        XY        YZ        ZX
    2.200000    0.000000    0.000000    0.000000    0.000000    0.000000    0.000000
    2.300000    0.000000    0.000000    0.000000    0.000000    0.000000    0.000000
    2.400000    0.000000    0.000000    0.000000    0.000000    0.000000    0.000000
    2.500000    0.001397    0.001270    0.002900    0.000000    0.000000   -0.000492
    2.600000    0.971229    0.069506    0.103699    0.000000    0.000000    0.006303
    2.700000    4.229949    0.080263    0.070590    0.000000    0.000000   -0.167630
    2.800000    1.234870    0.054041    0.052909    0.000000    0.000000   -0.166105
    2.900000    0.058241    0.000209    0.001171    0.000000    0.000000   -0.007862
    3.000000    0.000000    0.000000    0.000000    0.000000    0.000000    0.000000
    3.100000    0.020754    0.209753    0.166017    0.000000    0.000000    0.019786
    3.200000    0.030853    0.291330    0.298364    0.000000    0.000000    0.042876
    3.300000    0.085253    0.220710    0.175324    0.000000    0.000000    0.057098
    3.400000    0.040790    0.023291    0.046884    0.000000    0.000000   -0.013470
    3.500000    0.189634    0.125664    0.097535    0.000000    0.000000   -0.038568
    3.600000    0.109027    0.095120    0.164115    0.000000    0.000000   -0.004609
    3.700000    0.188572    0.173080    0.405066    0.000000    0.000000    0.034189
    3.800000    0.177510    0.613673    0.761289    0.000000    0.000000    0.107368
    3.900000    0.620297    0.947851    0.493091    0.000000    0.000000   -0.006258
    4.000000    0.449251    0.289340    0.135919    0.000000    0.000000    0.039920
    4.100000    1.125376    0.388849    0.296183    0.000000    0.000000   -0.027249
    4.200000    0.866360    0.273692    0.280014    0.000000    0.000000   -0.140493
    4.300000    0.583149    0.240938    0.125813    0.000000    0.000000   -0.083654
    4.400000    0.104639    0.015360    0.009759    0.000000    0.000000   -0.002006
    4.500000    0.010993    0.001219    0.001087    0.000000    0.000000   -0.000083
    4.600000    0.001267    0.000211    0.000667    0.000000    0.000000    0.000727
    4.700000    0.057166    0.085692    0.043055    0.000000    0.000000    0.044569
    4.800000    0.238487    0.303304    0.237073    0.000000    0.000000    0.118328
    4.900000    0.286127    0.410958    0.205936    0.000000    0.000000    0.202714
    5.000000    0.750437    0.597001    0.362572    0.000000    0.000000    0.384279
    5.100000    0.325863    0.208202    0.105452    0.000000    0.000000    0.037419
    5.200000    0.466083    1.094615    0.729821    0.000000    0.000000    0.135906
    5.300000    0.275176    2.515992    1.124949    0.000000    0.000000    0.059723
    5.400000    1.190320    3.611501    2.431404    0.000000    0.000000   -0.479197
    5.500000    0.017552    0.498289    0.045494    0.000000    0.000000    0.010531
    5.600000    0.000579    0.008761    0.004322    0.000000    0.000000    0.000444
    5.700000    0.158519    0.536403    0.555210    0.000000    0.000000    0.060352
    5.800000    0.786591    1.137812    0.837798    0.000000    0.000000    0.504543
    5.900000    0.016709    0.043248    0.045608    0.000000    0.000000   -0.002488
    6.000000    0.364276    0.495319    0.334876    0.000000    0.000000    0.278118
    6.100000    2.766697    3.538735    2.012201    0.000000    0.000000    1.999512
    6.200000    3.879083    5.503154    2.589396    0.000000    0.000000    1.821314
    6.300000    4.015788    3.143847    1.655566    0.000000    0.000000    0.655855
    6.400000    2.515427    0.711560    0.655288    0.000000    0.000000   -0.637276
    6.500000   17.153731    1.955283    1.399837    0.000000    0.000000   -2.943184
    6.600000    1.688827    0.772943    0.507894    0.000000    0.000000   -0.298691
    6.700000    0.554520    0.600047    0.395468    0.000000    0.000000   -0.237563
    6.800000    0.294878    0.324936    0.231424    0.000000    0.000000   -0.089578
    6.900000    0.253451    0.403340    0.279378    0.000000    0.000000    0.015450
    7.000000    0.133904    0.185970    0.132243    0.000000    0.000000   -0.021906
    7.100000    0.213464    0.609266    0.324059    0.000000    0.000000    0.042770
    7.200000    0.224601    0.174556    0.294387    0.000000    0.000000   -0.013026
    7.300000    0.262581    0.185366    0.372335    0.000000    0.000000   -0.032932
    7.400000    0.254196    0.209023    0.421703    0.000000    0.000000   -0.036717
    7.500000    0.257680    0.233752    0.460973    0.000000    0.000000   -0.035790
    7.600000    0.268794    0.293734    0.498496    0.000000    0.000000   -0.039795
    7.700000    0.277662    0.332035    0.500082    0.000000    0.000000   -0.036768
    7.800000    0.259562    0.295383    0.522902    0.000000    0.000000   -0.029603
    7.900000    0.277391    0.319063    0.460347    0.000000    0.000000   -0.027949
    8.000000    0.249303    0.297933    0.429168    0.000000    0.000000   -0.041763
    8.100000    0.249164    0.302954    0.450316    0.000000    0.000000   -0.041193
    8.200000    0.275295    0.330692    0.498879    0.000000    0.000000   -0.040213
    8.300000    0.415129    0.982571    1.179788    0.000000    0.000000   -0.060238
    8.400000    0.724634    1.136151    1.150155    0.000000    0.000000   -0.139187
    8.500000    0.869231    0.982180    1.237018    0.000000    0.000000   -0.158770
    8.600000    0.823179    0.942492    0.992969    0.000000    0.000000   -0.080160
    8.700000    0.758317    1.052967    0.835538    0.000000    0.000000    0.017813
    8.800000    0.834593    1.470140    1.397552    0.000000    0.000000    0.069027
    8.900000    0.884870    1.450801    1.531332    0.000000    0.000000    0.009031
    9.000000    0.882898    1.456391    1.657689    0.000000    0.000000   -0.066970
    9.100000    0.851255    1.491863    1.443017    0.000000    0.000000   -0.115976
    9.200000    1.065235    1.890819    1.493389    0.000000    0.000000   -0.027011
    9.300000    1.258098    1.872436    1.638247    0.000000    0.000000   -0.109025
    9.400000    1.136400    1.832918    1.504897    0.000000    0.000000   -0.123869
    9.500000    1.152405    1.720877    1.261988    0.000000    0.000000   -0.081993
    9.600000    1.293103    1.469567    1.389700    0.000000    0.000000   -0.076662
    9.700000    1.733248    2.241682    1.737758    0.000000    0.000000    0.216327
    9.800000    2.003177    2.258136    1.949920    0.000000    0.000000    0.272153
    9.900000    2.367109    2.276459    2.190855    0.000000    0.000000    0.252203
   10.000000    1.996176    2.139533    2.022636    0.000000    0.000000    0.221513
   10.100000    2.106793    2.554201    2.509857    0.000000    0.000000    0.029269
   10.200000    2.047356    2.592946    2.601142    0.000000    0.000000   -0.080090
   10.300000    1.908338    2.576191    2.606787    0.000000    0.000000   -0.007463
   10.400000    1.999366    2.768817    2.355797    0.000000    0.000000    0.115988
   10.500000    2.341709    2.274630    2.217395    0.000000    0.000000    0.065848
   10.600000    2.432813    2.139794    2.357907    0.000000    0.000000    0.199453
   10.700000    2.453965    2.656328    2.686639    0.000000    0.000000    0.031631
   10.800000    2.830369    2.840867    2.441126    0.000000    0.000000    0.083504
   10.900000    2.791155    2.583993    2.893469    0.000000    0.000000   -0.035995
   11.000000    3.121401    2.666224    2.809771    0.000000    0.000000    0.030351
   11.100000    3.167787    2.419732    2.839085    0.000000    0.000000   -0.083072
   11.200000    3.101283    2.368286    2.747337    0.000000    0.000000    0.094529
   11.300000    2.644474    2.686805    2.700734    0.000000    0.000000    0.037106
   11.400000    3.155494    2.354857    2.252233    0.000000    0.000000   -0.052965
   11.500000    3.023517    2.436334    2.236404    0.000000    0.000000   -0.000118
   11.600000    2.249764    2.314136    2.685431    0.000000    0.000000    0.105350
   11.700000    1.882330    2.365685    2.208299    0.000000    0.000000    0.180396
   11.800000    1.878185    2.573110    2.353022    0.000000    0.000000    0.019100
   11.900000    1.829813    2.331555    2.157646    0.000000    0.000000    0.085140
   12.000000    1.797181    2.347766    2.088590    0.000000    0.000000   -0.127836
   12.100000    2.028422    2.461636    2.298030    0.000000    0.000000   -0.023891
   12.200000    1.824857    2.278113    2.119797    0.000000    0.000000    0.056812
   12.300000    1.647065    2.390696    2.392447    0.000000    0.000000   -0.028177
   12.400000    1.579457    2.439474    2.312389    0.000000    0.000000   -0.057786
   12.500000    1.761241    2.130709    2.400239    0.000000    0.000000   -0.117906
   13.000000    1.867793    1.795444    2.238996    0.000000    0.000000   -0.162776
   13.500000    1.145469    1.746764    1.431539    0.000000    0.000000    0.049293
   14.000000    1.255286    1.330918    1.215619    0.000000    0.000000   -0.058695
   14.500000    1.434995    1.277365    1.210666    0.000000    0.000000   -0.071863
   15.000000    1.158103    1.105980    1.223802    0.000000    0.000000   -0.140657
   15.500000    0.826655    0.881182    0.913518    0.000000    0.000000   -0.024813
   16.000000    0.859965    0.865901    0.967135    0.000000    0.000000   -0.023427
   16.500000    0.915447    0.814201    0.803021    0.000000    0.000000    0.075863
   17.000000    1.603937    1.046126    0.896086    0.000000    0.000000    0.096030
   17.500000    3.590261    2.190793    3.593035    0.000000    0.000000    0.463291
   18.000000    2.239001    2.018864    1.822182    0.000000    0.000000    0.123933
   18.500000    2.133397    2.264634    2.049349    0.000000    0.000000   -0.010392
   19.000000    1.881650    2.403682    2.087402    0.000000    0.000000   -0.004544
   19.500000    2.547545    2.305972    2.807478    0.000000    0.000000    0.017117
   20.000000    1.931787    2.463550    2.444685    0.000000    0.000000   -0.294700
   20.500000    1.836604    2.287942    2.558571    0.000000    0.000000   -0.050786
   21.000000    1.120070    1.272010    1.235241    0.000000    0.000000   -0.039966
   21.500000    1.156301    1.338847    1.534725    0.000000    0.000000   -0.014739
   22.000000    1.143251    1.481608    1.487196    0.000000    0.000000   -0.031082
   22.500000    1.081071    1.192701    1.119712    0.000000    0.000000   -0.023913
   23.000000    1.001046    1.147815    1.120209    0.000000    0.000000   -0.074186
```

Every transition under 30 eV was moved up by the 1.547 eV that brings the gap to HSE06's, with its dipole kept, and ε₁ was found again. That takes the mean static permittivity from 2.79 to 2.54, with principal values from 2.41 to 2.69.

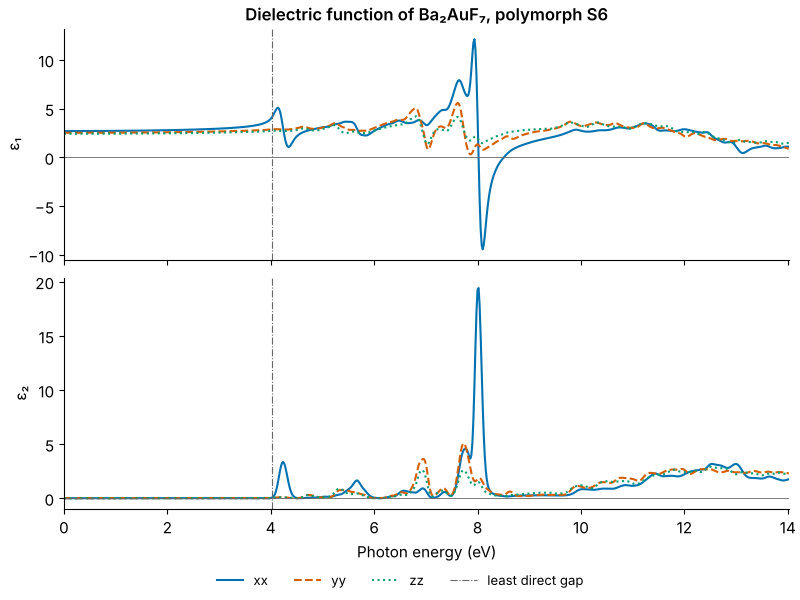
The real (top) and imaginary (bottom) diagonal parts of the dielectric tensor from independent transitions in r²SCAN+rVV10, moved up by 1.55 eV to HSE06's gap, smoothed by 0.05 eV.

The table gives the tensor that results, in the axes above, each value as a mean over 0.02 eV. The complex index is n + ik = √ε, the absorption coefficient is α = 4πk/λ, and the reflectance face on is |(√ε − 1)/(√ε + 1)|². In the table n, k and α are those of the mean of the tensor's diagonal, and R is the mean over its three principal polarisations.

| Energy (eV) | ε₁ xx | ε₁ yy | ε₁ zz | ε₁ xz | ε₂ xx | ε₂ yy | ε₂ zz | ε₂ xz | n | k | α (1/µm) | R (%) |
| --- | --- | --- | --- | --- | --- | --- | --- | --- | --- | --- | --- | --- |
| 0.0 | 2.69 | 2.51 | 2.41 | 0.00 | 0.00 | 0.00 | 0.00 | 0.00 | 1.593 | 0.000 | 0.00 | 5.2 |
| 0.5 | 2.69 | 2.52 | 2.42 | 0.00 | 0.00 | 0.00 | 0.00 | 0.00 | 1.594 | 0.000 | 0.00 | 5.2 |
| 1.0 | 2.71 | 2.52 | 2.42 | 0.00 | 0.00 | 0.00 | 0.00 | 0.00 | 1.598 | 0.000 | 0.00 | 5.3 |
| 1.5 | 2.74 | 2.54 | 2.44 | 0.00 | 0.00 | 0.00 | 0.00 | 0.00 | 1.604 | 0.000 | 0.00 | 5.4 |
| 2.0 | 2.78 | 2.57 | 2.46 | 0.00 | 0.00 | 0.00 | 0.00 | 0.00 | 1.613 | 0.000 | 0.00 | 5.5 |
| 2.5 | 2.84 | 2.60 | 2.49 | 0.00 | 0.00 | 0.00 | 0.00 | 0.00 | 1.626 | 0.000 | 0.00 | 5.7 |
| 3.0 | 2.94 | 2.65 | 2.53 | 0.00 | 0.00 | 0.00 | 0.00 | 0.00 | 1.645 | 0.000 | 0.00 | 5.9 |
| 3.1 | 2.96 | 2.66 | 2.54 | 0.00 | 0.00 | 0.00 | 0.00 | 0.00 | 1.650 | 0.000 | 0.00 | 6.0 |
| 3.2 | 3.00 | 2.67 | 2.55 | 0.00 | 0.00 | 0.00 | 0.00 | 0.00 | 1.655 | 0.000 | 0.00 | 6.1 |
| 3.3 | 3.03 | 2.69 | 2.56 | 0.00 | 0.00 | 0.00 | 0.00 | 0.00 | 1.661 | 0.000 | 0.00 | 6.2 |
| 3.4 | 3.07 | 2.70 | 2.57 | 0.00 | 0.00 | 0.00 | 0.00 | 0.00 | 1.668 | 0.000 | 0.00 | 6.3 |
| 3.5 | 3.12 | 2.72 | 2.59 | 0.00 | 0.00 | 0.00 | 0.00 | 0.00 | 1.676 | 0.000 | 0.00 | 6.4 |
| 3.6 | 3.18 | 2.73 | 2.60 | 0.00 | 0.00 | 0.00 | 0.00 | 0.00 | 1.685 | 0.000 | 0.00 | 6.5 |
| 3.7 | 3.26 | 2.75 | 2.62 | 0.00 | 0.00 | 0.00 | 0.00 | 0.00 | 1.697 | 0.000 | 0.00 | 6.7 |
| 3.8 | 3.37 | 2.78 | 2.64 | -0.01 | 0.00 | 0.00 | 0.00 | 0.00 | 1.712 | 0.000 | 0.00 | 6.9 |
| 3.9 | 3.55 | 2.81 | 2.66 | -0.01 | 0.00 | 0.00 | 0.00 | 0.00 | 1.733 | 0.000 | 0.00 | 7.2 |
| 4.0 | 3.87 | 2.85 | 2.70 | -0.02 | 0.00 | 0.00 | 0.00 | 0.00 | 1.771 | 0.000 | 0.00 | 7.7 |
| 4.1 | 4.84 | 2.87 | 2.74 | -0.02 | 0.20 | 0.07 | 0.09 | -0.01 | 1.867 | 0.031 | 1.31 | 9.0 |
| 4.2 | 4.67 | 2.85 | 2.67 | -0.09 | 3.78 | 0.12 | 0.08 | -0.01 | 1.876 | 0.354 | 15.05 | 11.0 |
| 4.3 | 0.73 | 2.85 | 2.70 | -0.01 | 2.29 | 0.05 | 0.06 | -0.12 | 1.472 | 0.273 | 11.88 | 9.2 |
| 4.4 | 1.41 | 2.88 | 2.72 | 0.11 | 0.21 | 0.00 | 0.00 | -0.03 | 1.529 | 0.023 | 1.03 | 4.5 |
| 4.5 | 2.19 | 2.97 | 2.80 | 0.06 | 0.00 | 0.00 | 0.00 | 0.00 | 1.629 | 0.000 | 0.00 | 5.7 |
| 4.6 | 2.53 | 3.14 | 2.94 | 0.06 | 0.00 | 0.01 | 0.01 | 0.00 | 1.694 | 0.002 | 0.12 | 6.6 |
| 4.7 | 2.72 | 3.06 | 2.93 | 0.05 | 0.04 | 0.36 | 0.35 | 0.04 | 1.704 | 0.074 | 3.50 | 6.9 |
| 4.8 | 2.87 | 2.93 | 2.75 | 0.03 | 0.05 | 0.26 | 0.19 | 0.03 | 1.688 | 0.050 | 2.41 | 6.6 |
| 4.9 | 2.90 | 2.82 | 2.69 | -0.05 | 0.05 | 0.11 | 0.13 | 0.03 | 1.675 | 0.029 | 1.45 | 6.4 |
| 5.0 | 3.11 | 3.09 | 2.91 | 0.00 | 0.16 | 0.07 | 0.06 | -0.05 | 1.743 | 0.029 | 1.46 | 7.3 |
| 5.1 | 3.12 | 3.16 | 3.05 | 0.06 | 0.11 | 0.10 | 0.10 | -0.01 | 1.763 | 0.030 | 1.56 | 7.6 |
| 5.2 | 3.32 | 3.40 | 3.27 | 0.07 | 0.13 | 0.10 | 0.22 | 0.03 | 1.825 | 0.041 | 2.15 | 8.6 |
| 5.3 | 3.35 | 3.34 | 2.97 | 0.05 | 0.43 | 0.96 | 1.10 | 0.03 | 1.809 | 0.229 | 12.32 | 9.0 |
| 5.4 | 3.65 | 3.01 | 2.42 | -0.02 | 0.46 | 0.67 | 0.79 | 0.03 | 1.749 | 0.184 | 10.05 | 7.9 |
| 5.5 | 3.50 | 2.72 | 2.51 | -0.03 | 1.00 | 0.84 | 0.42 | 0.14 | 1.720 | 0.219 | 12.21 | 7.6 |
| 5.6 | 3.36 | 2.83 | 2.59 | -0.11 | 1.34 | 0.67 | 0.41 | -0.01 | 1.728 | 0.234 | 13.27 | 7.8 |
| 5.7 | 1.73 | 2.52 | 2.35 | 0.06 | 1.79 | 0.45 | 0.42 | -0.16 | 1.512 | 0.292 | 16.90 | 6.5 |
| 5.8 | 2.32 | 2.78 | 2.50 | 0.06 | 1.00 | 0.46 | 0.30 | -0.16 | 1.602 | 0.183 | 10.73 | 6.0 |
| 5.9 | 2.34 | 2.77 | 2.58 | 0.14 | 0.20 | 0.04 | 0.02 | -0.01 | 1.601 | 0.027 | 1.61 | 5.4 |
| 6.0 | 2.71 | 3.02 | 2.75 | 0.10 | 0.04 | 0.01 | 0.00 | 0.00 | 1.682 | 0.005 | 0.29 | 6.5 |
| 6.1 | 2.99 | 3.20 | 2.89 | 0.11 | 0.00 | 0.00 | 0.00 | 0.00 | 1.740 | 0.000 | 0.00 | 7.3 |
| 6.2 | 3.23 | 3.43 | 3.04 | 0.16 | 0.02 | 0.02 | 0.01 | 0.01 | 1.798 | 0.004 | 0.28 | 8.1 |
| 6.3 | 3.47 | 3.66 | 3.21 | 0.17 | 0.15 | 0.22 | 0.15 | 0.12 | 1.857 | 0.048 | 3.03 | 9.0 |
| 6.4 | 3.59 | 3.77 | 3.23 | 0.19 | 0.09 | 0.14 | 0.08 | 0.06 | 1.880 | 0.027 | 1.74 | 9.3 |
| 6.5 | 3.85 | 3.90 | 3.39 | 0.16 | 0.62 | 0.65 | 0.36 | 0.34 | 1.931 | 0.140 | 9.21 | 10.3 |
| 6.6 | 3.48 | 3.80 | 3.38 | -0.15 | 0.80 | 0.46 | 0.31 | 0.36 | 1.890 | 0.138 | 9.25 | 9.8 |
| 6.7 | 3.55 | 4.70 | 3.96 | -0.08 | 0.63 | 0.64 | 0.46 | 0.12 | 2.022 | 0.143 | 9.70 | 11.6 |
| 6.8 | 3.52 | 4.82 | 3.92 | -0.24 | 0.42 | 1.27 | 0.86 | 0.11 | 2.033 | 0.210 | 14.48 | 11.9 |
| 6.9 | 3.68 | 2.10 | 2.34 | -0.14 | 0.78 | 3.09 | 3.24 | -0.36 | 1.776 | 0.668 | 46.70 | 14.4 |
| 7.0 | 3.01 | 0.70 | 0.52 | 0.25 | 0.84 | 4.81 | 2.55 | 0.28 | 1.497 | 0.914 | 64.83 | 17.8 |
| 7.1 | 3.73 | 1.64 | 2.12 | 0.08 | 0.00 | 0.00 | 0.00 | 0.00 | 1.581 | 0.000 | 0.00 | 5.0 |
| 7.2 | 4.33 | 2.92 | 2.91 | 0.20 | 0.06 | 0.40 | 0.56 | 0.05 | 1.843 | 0.092 | 6.70 | 8.9 |
| 7.3 | 4.87 | 3.20 | 2.80 | 0.33 | 0.35 | 0.93 | 0.69 | 0.26 | 1.911 | 0.171 | 12.69 | 10.1 |
| 7.4 | 4.55 | 2.58 | 2.41 | -0.17 | 0.70 | 0.78 | 0.62 | 0.46 | 1.794 | 0.194 | 14.57 | 8.5 |
| 7.5 | 5.88 | 4.06 | 3.35 | 0.34 | 0.05 | 0.04 | 0.05 | 0.01 | 2.106 | 0.010 | 0.79 | 12.4 |
| 7.6 | 7.84 | 5.80 | 4.34 | 1.02 | 1.06 | 1.53 | 0.92 | 0.79 | 2.459 | 0.238 | 18.34 | 17.8 |
| 7.7 | 7.76 | 4.89 | 3.61 | -0.42 | 5.25 | 5.75 | 3.10 | 3.12 | 2.509 | 0.936 | 73.08 | 24.2 |
| 7.8 | 6.59 | 1.04 | 1.98 | -2.21 | 5.41 | 4.48 | 2.39 | 1.25 | 2.050 | 0.999 | 78.95 | 23.0 |
| 7.9 | 9.03 | 0.18 | 1.81 | -3.04 | 0.88 | 1.71 | 1.03 | -0.09 | 1.941 | 0.310 | 24.83 | 16.5 |
| 8.0 | 5.96 | 1.80 | 2.20 | -1.46 | 33.17 | 2.25 | 2.17 | -6.74 | 2.853 | 2.196 | 178.03 | 25.1 |
| 8.1 | -11.87 | 0.26 | 1.25 | 1.72 | 4.49 | 1.35 | 0.64 | -0.11 | 0.557 | 1.940 | 159.30 | 33.2 |
| 8.2 | -4.23 | 1.06 | 1.79 | 0.60 | 0.73 | 0.89 | 0.49 | -0.31 | 0.437 | 0.805 | 66.94 | 31.1 |
| 8.3 | -1.91 | 1.35 | 2.00 | 0.44 | 0.41 | 0.44 | 0.28 | -0.14 | 0.737 | 0.253 | 21.25 | 28.7 |
| 8.4 | -0.72 | 1.75 | 2.25 | 0.31 | 0.23 | 0.35 | 0.24 | -0.04 | 1.054 | 0.128 | 10.93 | 26.8 |
| 8.5 | -0.06 | 1.92 | 2.33 | 0.16 | 0.18 | 0.23 | 0.17 | -0.02 | 1.185 | 0.082 | 7.04 | 15.9 |
| 8.6 | 0.54 | 2.30 | 2.62 | 0.16 | 0.15 | 0.91 | 0.25 | -0.01 | 1.359 | 0.162 | 14.11 | 4.8 |
| 8.7 | 0.87 | 1.81 | 2.63 | 0.06 | 0.22 | 0.42 | 0.34 | 0.01 | 1.335 | 0.123 | 10.82 | 3.0 |
| 8.8 | 1.13 | 2.15 | 2.73 | 0.04 | 0.26 | 0.18 | 0.35 | -0.02 | 1.420 | 0.093 | 8.29 | 3.5 |
| 8.9 | 1.32 | 2.34 | 2.79 | 0.04 | 0.26 | 0.20 | 0.40 | -0.04 | 1.469 | 0.097 | 8.74 | 3.9 |
| 9.0 | 1.49 | 2.48 | 2.83 | 0.04 | 0.26 | 0.22 | 0.45 | -0.04 | 1.509 | 0.102 | 9.33 | 4.4 |
| 9.1 | 1.65 | 2.60 | 2.87 | 0.03 | 0.26 | 0.26 | 0.48 | -0.04 | 1.544 | 0.107 | 9.90 | 4.8 |
| 9.2 | 1.78 | 2.68 | 2.88 | 0.03 | 0.28 | 0.32 | 0.52 | -0.04 | 1.568 | 0.118 | 11.03 | 5.1 |
| 9.3 | 1.89 | 2.71 | 2.92 | 0.03 | 0.27 | 0.32 | 0.52 | -0.04 | 1.588 | 0.117 | 10.98 | 5.4 |
| 9.4 | 2.02 | 2.84 | 2.91 | 0.02 | 0.27 | 0.28 | 0.54 | -0.02 | 1.613 | 0.113 | 10.75 | 5.7 |
| 9.5 | 2.12 | 2.93 | 3.01 | 0.00 | 0.25 | 0.29 | 0.42 | -0.04 | 1.643 | 0.097 | 9.39 | 6.0 |
| 9.6 | 2.28 | 3.10 | 3.18 | 0.01 | 0.25 | 0.30 | 0.44 | -0.04 | 1.692 | 0.098 | 9.49 | 6.7 |
| 9.7 | 2.45 | 3.35 | 3.39 | 0.00 | 0.26 | 0.30 | 0.49 | -0.04 | 1.753 | 0.100 | 9.86 | 7.6 |
| 9.8 | 2.67 | 3.82 | 3.71 | -0.02 | 0.33 | 0.92 | 0.93 | -0.08 | 1.854 | 0.196 | 19.46 | 9.3 |
| 9.9 | 2.93 | 3.44 | 3.50 | -0.06 | 0.56 | 1.15 | 1.05 | -0.09 | 1.831 | 0.251 | 25.14 | 9.3 |
| 10.0 | 2.71 | 3.16 | 3.27 | 0.06 | 0.84 | 1.08 | 1.21 | -0.16 | 1.771 | 0.295 | 29.95 | 8.8 |
| 10.1 | 2.62 | 3.24 | 3.07 | 0.15 | 0.82 | 0.93 | 1.09 | -0.13 | 1.747 | 0.270 | 27.64 | 8.3 |
| 10.2 | 2.63 | 3.44 | 3.23 | 0.16 | 0.78 | 0.97 | 0.82 | -0.01 | 1.776 | 0.241 | 24.92 | 8.5 |
| 10.3 | 2.75 | 3.63 | 3.65 | 0.11 | 0.79 | 1.30 | 1.22 | 0.03 | 1.853 | 0.298 | 31.10 | 9.9 |
| 10.4 | 2.79 | 3.38 | 3.41 | 0.00 | 0.89 | 1.52 | 1.53 | 0.06 | 1.824 | 0.361 | 38.04 | 10.0 |
| 10.5 | 2.78 | 3.29 | 3.26 | -0.02 | 0.86 | 1.47 | 1.56 | -0.01 | 1.800 | 0.361 | 38.42 | 9.7 |
| 10.6 | 2.85 | 3.38 | 3.09 | 0.01 | 0.85 | 1.30 | 1.43 | -0.12 | 1.793 | 0.333 | 35.82 | 9.4 |
| 10.7 | 3.09 | 3.54 | 3.15 | 0.10 | 0.98 | 1.92 | 1.64 | -0.07 | 1.852 | 0.409 | 44.32 | 10.8 |
| 10.8 | 3.05 | 3.17 | 3.15 | 0.02 | 1.17 | 1.87 | 1.57 | -0.09 | 1.817 | 0.422 | 46.21 | 10.5 |
| 10.9 | 2.92 | 3.04 | 2.92 | 0.08 | 1.24 | 1.84 | 1.64 | -0.18 | 1.777 | 0.443 | 48.95 | 10.2 |
| 11.0 | 3.07 | 3.02 | 2.93 | 0.20 | 1.10 | 1.84 | 1.34 | -0.09 | 1.779 | 0.401 | 44.71 | 9.8 |
| 11.1 | 3.19 | 3.07 | 3.26 | 0.25 | 1.15 | 1.54 | 1.28 | -0.05 | 1.818 | 0.363 | 40.83 | 10.0 |
| 11.2 | 3.48 | 3.58 | 3.50 | 0.38 | 1.43 | 1.85 | 1.58 | 0.08 | 1.923 | 0.421 | 47.79 | 11.8 |
| 11.3 | 3.39 | 3.18 | 3.43 | 0.22 | 1.80 | 2.45 | 1.97 | 0.28 | 1.905 | 0.544 | 62.28 | 12.8 |
| 11.4 | 3.21 | 2.99 | 3.40 | 0.07 | 2.35 | 2.39 | 2.11 | 0.29 | 1.887 | 0.605 | 69.89 | 13.3 |
| 11.5 | 2.70 | 2.98 | 3.11 | -0.03 | 2.20 | 2.15 | 2.16 | 0.29 | 1.813 | 0.599 | 69.77 | 12.3 |
| 11.6 | 2.82 | 3.02 | 3.30 | -0.15 | 2.02 | 2.54 | 2.17 | 0.17 | 1.848 | 0.607 | 71.39 | 12.9 |
| 11.7 | 2.73 | 2.85 | 3.17 | -0.11 | 2.04 | 2.60 | 2.37 | -0.03 | 1.824 | 0.640 | 75.89 | 13.0 |
| 11.8 | 2.62 | 2.59 | 2.87 | 0.07 | 2.07 | 2.70 | 2.68 | 0.00 | 1.782 | 0.696 | 83.29 | 13.3 |
| 11.9 | 2.75 | 2.51 | 2.62 | 0.08 | 2.01 | 2.56 | 2.41 | 0.11 | 1.751 | 0.664 | 80.13 | 12.6 |
| 12.0 | 2.92 | 1.97 | 2.50 | 0.01 | 2.26 | 2.79 | 2.57 | 0.12 | 1.732 | 0.733 | 89.15 | 13.7 |
| 12.1 | 2.77 | 2.24 | 2.59 | 0.03 | 2.49 | 2.17 | 2.47 | 0.13 | 1.733 | 0.686 | 84.15 | 12.7 |
| 12.2 | 2.63 | 2.61 | 2.66 | -0.14 | 2.64 | 2.54 | 2.72 | 0.27 | 1.782 | 0.739 | 91.35 | 14.0 |
| 12.3 | 2.68 | 2.37 | 2.41 | -0.10 | 2.68 | 2.62 | 2.30 | 0.02 | 1.737 | 0.729 | 90.88 | 13.4 |
| 12.4 | 2.56 | 2.05 | 2.73 | -0.14 | 2.49 | 2.59 | 2.52 | -0.04 | 1.727 | 0.734 | 92.25 | 13.5 |
| 12.5 | 2.39 | 1.97 | 2.30 | -0.01 | 3.37 | 2.72 | 2.92 | -0.10 | 1.726 | 0.870 | 110.27 | 15.7 |
| 12.6 | 1.94 | 1.70 | 2.05 | -0.11 | 3.05 | 2.44 | 2.77 | 0.08 | 1.618 | 0.850 | 108.58 | 14.6 |
| 12.7 | 1.70 | 1.85 | 1.88 | 0.05 | 3.00 | 2.37 | 2.75 | -0.13 | 1.591 | 0.851 | 109.50 | 14.4 |
| 12.8 | 1.51 | 1.96 | 1.72 | -0.05 | 2.73 | 2.44 | 2.76 | 0.05 | 1.564 | 0.846 | 109.69 | 14.2 |
| 12.9 | 1.69 | 1.59 | 1.34 | -0.05 | 2.87 | 2.43 | 2.56 | -0.06 | 1.514 | 0.866 | 113.20 | 14.4 |
| 13.0 | 1.17 | 1.73 | 1.66 | 0.07 | 3.28 | 2.36 | 2.08 | -0.04 | 1.502 | 0.858 | 112.99 | 14.2 |
| 13.1 | 0.32 | 1.61 | 1.91 | 0.11 | 2.72 | 2.39 | 2.38 | -0.03 | 1.429 | 0.874 | 116.00 | 15.3 |
| 13.2 | 0.61 | 1.68 | 1.50 | 0.04 | 1.93 | 2.30 | 2.27 | 0.13 | 1.373 | 0.790 | 105.71 | 12.8 |
| 13.3 | 0.93 | 1.70 | 1.60 | -0.15 | 1.82 | 2.53 | 2.30 | 0.13 | 1.421 | 0.780 | 105.19 | 12.3 |
| 13.4 | 1.01 | 1.41 | 1.45 | -0.11 | 1.88 | 2.49 | 2.24 | 0.11 | 1.386 | 0.795 | 108.00 | 12.4 |
| 13.5 | 1.13 | 1.47 | 1.56 | -0.20 | 1.80 | 2.38 | 2.03 | -0.07 | 1.392 | 0.743 | 101.71 | 11.3 |
| 13.6 | 1.30 | 1.45 | 1.67 | 0.01 | 2.03 | 2.50 | 2.30 | -0.12 | 1.446 | 0.787 | 108.48 | 12.4 |
| 13.7 | 0.92 | 1.21 | 1.48 | 0.00 | 1.99 | 2.36 | 2.22 | 0.08 | 1.360 | 0.805 | 111.73 | 12.6 |
| 13.8 | 0.94 | 1.30 | 1.55 | -0.12 | 1.77 | 2.47 | 2.46 | 0.04 | 1.383 | 0.807 | 112.91 | 12.7 |
| 13.9 | 0.98 | 1.09 | 1.36 | -0.14 | 1.58 | 2.40 | 2.25 | -0.02 | 1.325 | 0.783 | 110.36 | 11.9 |
| 14.0 | 1.11 | 0.90 | 1.53 | -0.11 | 1.76 | 2.29 | 2.29 | -0.08 | 1.342 | 0.788 | 111.82 | 12.2 |
| 14.5 | 1.32 | 0.78 | 0.66 | -0.04 | 1.65 | 1.83 | 2.25 | -0.11 | 1.234 | 0.774 | 113.70 | 11.9 |
| 15.0 | 1.03 | 0.88 | 0.71 | 0.08 | 1.12 | 1.50 | 1.42 | 0.02 | 1.112 | 0.606 | 92.09 | 8.0 |
| 15.5 | 1.44 | 0.81 | 0.94 | -0.03 | 1.15 | 1.46 | 1.30 | 0.00 | 1.172 | 0.556 | 87.36 | 7.1 |
| 16.0 | 1.37 | 1.02 | 1.10 | 0.01 | 1.59 | 1.36 | 1.30 | -0.08 | 1.224 | 0.580 | 94.05 | 7.4 |
| 16.5 | 1.15 | 1.01 | 1.15 | 0.02 | 1.10 | 1.25 | 1.28 | -0.06 | 1.171 | 0.517 | 86.48 | 6.0 |
| 17.0 | 1.37 | 1.09 | 1.23 | 0.05 | 0.88 | 0.97 | 0.95 | -0.02 | 1.177 | 0.396 | 68.29 | 3.9 |
| 17.5 | 1.70 | 1.40 | 1.43 | 0.12 | 0.88 | 0.90 | 0.93 | -0.02 | 1.279 | 0.354 | 62.73 | 3.9 |
| 18.0 | 2.20 | 1.61 | 1.65 | 0.12 | 0.87 | 0.80 | 0.78 | 0.07 | 1.382 | 0.295 | 53.87 | 4.1 |
| 18.5 | 3.52 | 2.35 | 2.47 | 0.15 | 1.27 | 0.96 | 0.80 | 0.09 | 1.694 | 0.299 | 56.08 | 7.7 |
| 19.0 | 2.99 | 2.60 | 2.99 | 0.34 | 2.84 | 1.67 | 3.13 | 0.21 | 1.829 | 0.696 | 134.09 | 13.7 |
| 19.5 | 0.74 | 1.73 | 1.20 | -0.12 | 2.25 | 1.90 | 1.93 | 0.14 | 1.340 | 0.756 | 149.48 | 11.9 |
| 20.0 | 0.93 | 1.59 | 1.16 | -0.12 | 2.33 | 2.22 | 2.24 | 0.10 | 1.378 | 0.821 | 166.33 | 13.1 |
| 20.5 | -0.46 | 0.62 | 1.23 | -0.04 | 2.55 | 2.75 | 2.36 | -0.11 | 1.236 | 1.032 | 214.44 | 19.7 |
| 21.0 | 0.63 | -0.11 | 0.95 | 0.02 | 2.44 | 2.84 | 3.16 | -0.10 | 1.294 | 1.087 | 231.46 | 20.1 |
| 21.5 | -0.47 | 0.02 | -0.03 | -0.23 | 2.04 | 2.49 | 2.37 | -0.21 | 1.037 | 1.111 | 242.13 | 23.7 |
| 22.0 | 0.09 | 0.30 | 0.38 | 0.14 | 1.59 | 1.96 | 2.20 | -0.21 | 1.046 | 0.916 | 204.28 | 16.8 |
| 22.5 | -0.31 | -0.39 | -0.40 | 0.08 | 1.08 | 1.32 | 1.27 | -0.03 | 0.673 | 0.907 | 206.84 | 25.6 |
| 23.0 | 0.10 | 0.22 | 0.24 | 0.00 | 1.19 | 1.30 | 1.47 | 0.04 | 0.872 | 0.758 | 176.62 | 14.6 |
| 23.5 | 0.02 | 0.04 | -0.09 | 0.03 | 1.08 | 1.52 | 1.52 | -0.02 | 0.827 | 0.831 | 197.93 | 17.9 |
| 24.0 | 0.12 | -0.10 | -0.17 | -0.04 | 1.18 | 1.24 | 1.17 | 0.02 | 0.757 | 0.790 | 192.20 | 18.5 |
| 24.5 | -0.11 | -0.12 | 0.03 | -0.03 | 1.00 | 1.20 | 1.09 | -0.06 | 0.717 | 0.763 | 189.49 | 18.9 |
| 25.0 | 0.06 | -0.18 | -0.07 | 0.04 | 1.04 | 1.11 | 1.12 | -0.11 | 0.717 | 0.762 | 193.09 | 18.7 |

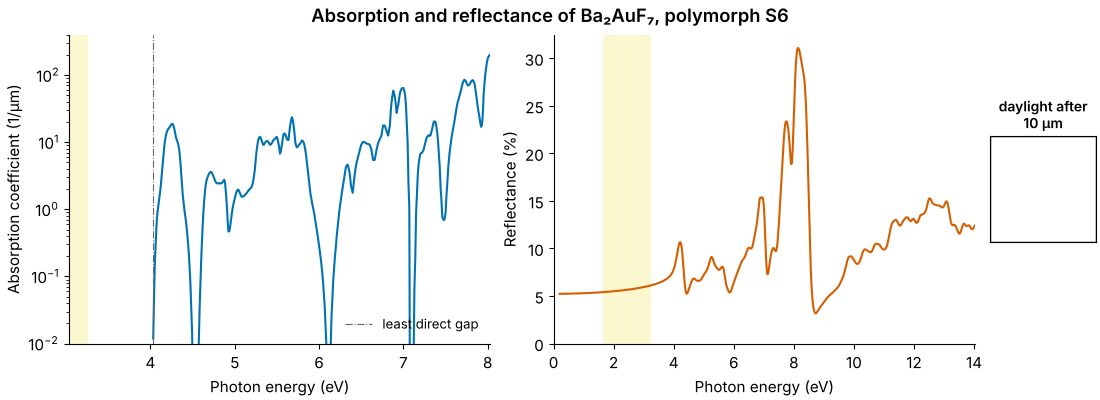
The absorption coefficient of the mean permittivity (left), and the reflectance face on as a mean over polarisations, smoothed by 0.05 eV (middle), moved up by 1.55 eV to HSE06's gap. Yellow marks the visible range. The square is the colour of daylight after 10 µm of the crystal, with no loss to reflection.

Daylight that has passed 10 µm of the crystal has the CIELAB coordinates L* 100, a* 0, b* 0, which is colourless. With no shift it has L* 98, a* -20, b* 95, which is yellow. Daylight and the eye are the CIE's standards, D65 and the observer of 1931. Excitons, which are left out, absorb below the gap, and so could colour it.

These are the most prominent peaks of the mean ε₂ between bands below 14 eV, after smoothing by 0.1 eV. The shares are those of the transitions within 0.25 eV of each, by the shells on which they start and end.

| Energy (eV) | ε₂ | Largest shares |
| --- | --- | --- |
| 4.24 | 0.80 | F p → Au d 55% and F p → F p 40% |
| 5.62 | 0.73 | F p → Au d 44%, F p → F p 33% and Au d → Au d 9% |
| 6.92 | 1.83 | F p → Au d 52% and F p → F p 39% |
| 8.00 | 5.07 | F p → Au d 46% and F p → F p 35% |
| 12.54 | 2.82 | F p → Ba d 42% and F p → F p 16% |

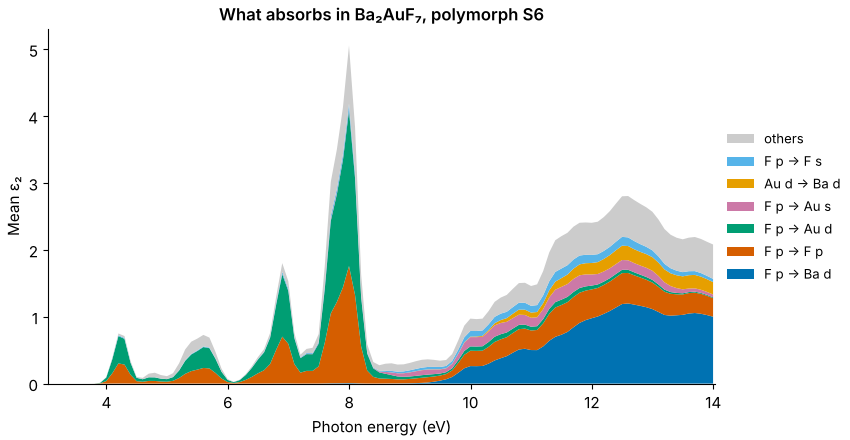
The mean ε₂, moved up by 1.55 eV to HSE06's gap, smoothed by 0.1 eV and split by the shells on which its transitions start and end. The shares are those at the coarser mesh's points, by the states' weights in the atoms' spheres.

#### Energy loss and films

A fast electron loses energy in proportion to −Im(1/ε), which peaks at a plasmon, where ε₁ passes through zero. A peak at which ε₁ stays far from zero comes from transitions between bands, and the main plasmon can lie above the range shown. Local fields, which are left out, move such peaks, and transitions above 30 eV count here only by their static part. The curve is highest near the end of its range, and isn't reliable there, since local fields can damp such a rise strongly and the calculated bands are running out.

A free-standing film of thickness d passes the share |(1 − r²) e^(iδ) / (1 − r² e^(2iδ))|² of the light, with r = (√ε − 1)/(√ε + 1) and δ = 2π √ε d/λ. The table gives it in %, for the mean permittivity.

| Wavelength (nm) | 50 nm | 200 nm | 1000 nm |
| --- | --- | --- | --- |
| 193 | 81.7 | 45.8 | 2.8 |
| 248 | 77.0 | 67.2 | 20.9 |
| 355 | 77.6 | 96.6 | 78.1 |
| 405 | 80.1 | 81.3 | 95.5 |
| 486 | 83.8 | 83.6 | 85.5 |
| 589 | 87.5 | 97.8 | 80.2 |
| 656 | 89.4 | 99.9 | 98.1 |
| 1064 | 95.3 | 82.4 | 100.0 |
| 1550 | 97.7 | 82.1 | 99.2 |
| 2500 | 99.1 | 89.2 | 88.1 |

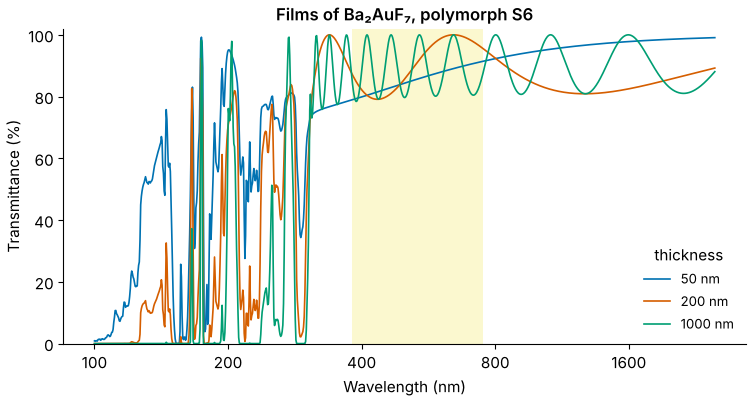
The transmittance of free-standing films of fine grains, with their interference fringes, moved up by 1.55 eV to HSE06's gap. Yellow marks the visible range.

#### Refractive index

Under the gap the principal indices are the roots of the tensor's eigenvalues, and the birefringence is the greatest less the least. The lattice's part, which lowers the index in the infrared, is left out.

| Wavelength (nm) | Least | Middle | Greatest | Mean | Birefringence |
| --- | --- | --- | --- | --- | --- |
| 355 | 1.608 | 1.648 | 1.766 | 1.674 | 0.158 |
| 405 | 1.592 | 1.630 | 1.719 | 1.647 | 0.127 |
| 486 | 1.579 | 1.614 | 1.688 | 1.627 | 0.109 |
| 589 | 1.570 | 1.604 | 1.670 | 1.615 | 0.100 |
| 656 | 1.566 | 1.600 | 1.664 | 1.610 | 0.097 |
| 1064 | 1.558 | 1.590 | 1.648 | 1.599 | 0.090 |
| 1550 | 1.556 | 1.587 | 1.644 | 1.596 | 0.088 |
| 2500 | 1.554 | 1.586 | 1.641 | 1.594 | 0.087 |
| 5000 | 1.554 | 1.585 | 1.640 | 1.593 | 0.087 |

The Abbe number is (n₅₈₉ − 1)/(n₄₈₆ − n₆₅₆) = 0.6146/0.01677 = 37. Infrared phonons and excitons, which are missing, would both lower it.

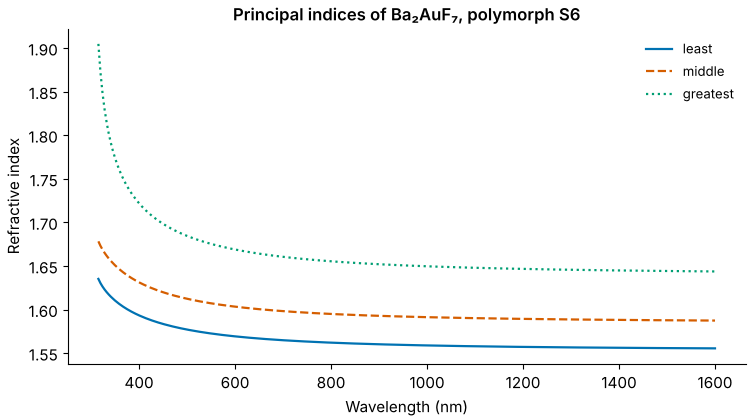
The three principal refractive indices where the crystal doesn't absorb by direct transitions, moved up by 1.55 eV to HSE06's gap. The lattice's part is left out.

Up to 3.02 eV the mean permittivity fits Sellmeier's form n² = 2.0219 + 0.5164 λ²/(λ² − 0.04164), with λ in µm, and misses by 2.0e-04 as a root mean square. From it come the group index, n − λ dn/dλ, and the dispersion of the group velocity, λ³/(2πc²) d²n/dλ². The lattice's part, which turns the dispersion negative in the infrared, is left out.

| Wavelength (nm) | Index | Group index | Dispersion (fs²/mm) |
| --- | --- | --- | --- |
| 486 | 1.628 | 1.710 | 270 |
| 589 | 1.615 | 1.665 | 182 |
| 656 | 1.610 | 1.649 | 150 |
| 1064 | 1.599 | 1.612 | 76 |
| 1550 | 1.596 | 1.602 | 49 |
| 2500 | 1.594 | 1.596 | 29 |

#### Excitons

The gap is indirect, so this is the exciton between the two band edges, and not the one that light makes directly. The band structure's run gave the edges' curvatures along x, y and z, as inverse masses in units of the free electron's: 0.084, 0.509, 0.514 for holes and 0.189, 0.052, -0.021 for electrons. Their means are 0.369 and 0.073, so the reduced mass is μ = 1/(0.369 + 0.073) = 2.261. With the electronic permittivity ε = 2.54, the hydrogen model binds an exciton by 13.606 eV × μ/ε² = 4775 meV, at a radius of 0.529 Å × ε/μ = 0.6 Å. That radius is under 8 Å, the least at which the model is trusted here, so the number only says that the exciton is tightly bound.

#### Error bars

Each value was found again from the coarser mesh's spectrum, and with the gap raised by its own error bar. Its error bar is the root of the sum of the two changes' squares. That covers the sampling of the Brillouin zone alone. The last column has each value with r²SCAN+rVV10's own gap, and so shows how much it hangs on the functional. Neither covers excitons, local fields or the lattice's motion.

|  | Finer mesh | Coarser mesh | Gap raised by its error bar | ± | With no shift |
| --- | --- | --- | --- | --- | --- |
| Mean electronic permittivity after the shift | 2.538 | 2.539 | 2.538 | 0.001 | 2.786 |
| Least principal permittivity | 2.413 | 2.412 | 2.413 | 0.001 | 2.617 |
| Greatest principal permittivity | 2.690 | 2.693 | 2.689 | 0.003 | 2.999 |
| Mean index at 589 nm | 1.6146 | 1.6151 | 1.6145 | 0.0005 | 1.7302 |
| Birefringence at 589 nm without local fields | 0.1002 | 0.1016 | 0.1002 | 0.0013 | 0.1869 |
| Abbe number | 36.6 | 36.6 | 36.7 | 0.1 | – |
| Energy at which absorption first reaches 1 per µm (eV) | 4.088 | 4.084 | 4.090 | 0.004 | 2.565 |
| Absorption 0.5 eV above the least direct gap (1/µm) | 0.00 | 0.00 | 0.00 | 0.00 | 0.00 |
| Absorption 1 eV above the least direct gap (1/µm) | 1.94 | 1.96 | 1.95 | 0.02 | 1.35 |
| Reflectance at 589 nm (%) | 5.53 | 5.54 | 5.53 | 0.01 | 7.16 |

The error bar of HSE06's gaps is the 0.0020 eV between its two meshes, and covers the mesh alone.

#### Limits

The shift rests on HSE06. Another hybrid can give another gap, which the error bars don't cover.

The exciton's radius is too small for the hydrogen model, so its binding is only a rough size.

Local fields differ between the axes, so they can change the birefringence by far more than its error bar here. A self-consistent response to a field includes them, and this spectrum doesn't.

```

mean index at 589 nm: 1.661, not 1.615 (3% more)
local fields are still left out, and the other values, tables and pictures keep the first bands
wall time: 552 s on 16 CPU cores (Intel(R) Xeon(R) Processor @ 2.80GHz)
```

Further known sources of error: the limited number of empty bands.

## Carrier masses of Ba2AuF7 (S6)

The bands are VASP's, in r²SCAN, with a Hubbard U where the polymorph has one.

The values are those of state S6, which stands for the polymorph.

### The bands

The cell, in Å, is the one relaxed in r²SCAN+rVV10, with 20 atoms. Tensors below are in its Cartesian frame, directions in square brackets are the nearest short multiples of its vectors, within 8°, and k-points are fractions of its reciprocal vectors.

```
    0.0000     4.4096     0.0000
   -0.5696     0.0000     7.6762
    9.6277     0.0000    -0.0120
```

The density was found in r²SCAN without spin–orbit coupling, in VASP, with plane waves to 500 eV on a 6×4×3 mesh. rVV10, which serves the forces, is left out.

VASP printed these iterations, with the energy, its change and the residuals:

```
       N       E                     dE             d eps       ncg     rms          rms(c)
DAV:   1    -0.315026850180E+03   -0.31503E+03   -0.48105E+00 10344   0.154E+01    0.787E+00
DAV:   2    -0.314942006528E+03    0.84844E-01   -0.65755E-01 10812   0.916E+00    0.378E+00
DAV:   3    -0.314930429310E+03    0.11577E-01   -0.12486E-01 11082   0.234E+00    0.162E+00
DAV:   4    -0.314928127540E+03    0.23018E-02   -0.30440E-02 10947   0.181E+00    0.375E-01
DAV:   5    -0.314927340876E+03    0.78666E-03   -0.52456E-03 11199   0.815E-01    0.149E-01
DAV:   6    -0.314927102758E+03    0.23812E-03   -0.13158E-03 10470   0.261E-01    0.569E-02
DAV:   7    -0.314926945795E+03    0.15696E-03   -0.11135E-04  6447   0.138E-01    0.379E-02
DAV:   8    -0.314926835206E+03    0.11059E-03   -0.34783E-04  8103   0.152E-01    0.354E-02
DAV:   9    -0.314926849761E+03   -0.14555E-04   -0.11790E-04  5934   0.812E-02    0.206E-02
DAV:  10    -0.314926847358E+03    0.24021E-05   -0.21351E-05  4872   0.535E-02
   1 F= -.31492685E+03 E0= -.31492685E+03  d E =-.302608E-21
```

Transport needs the bands' slopes within a few kT of each edge, which a uniform mesh smooths over where a valley is narrow. So the levels were found on a 10×6×4 mesh, and its spacing was then halved, up to three times, wherever a band bends sharply near an edge. That gave 107 distinct k-points, 84 of them on the uniform mesh. 16 valence and 2 conduction bands come within 1.2 eV of the edges, and BoltzTraP2 fitted each by a Fourier series that reaches 85 Å in real space. The density, the levels and the fit took 328 s on 60 CPUs (Intel Xeon).

These are the levels in eV that VASP returned at those k-points, beginning with the nearest to either edge. V1 is the highest valence level and C1 the lowest conduction level.

| k | V3 | V2 | V1 | C1 | C2 |
| --- | --- | --- | --- | --- | --- |
| (0, 0, 0.5) | 0.6038 | 0.7435 | 0.7473 | 3.2422 | 3.2670 |
| (0.3, 0, 0) | 0.6131 | 0.6263 | 0.6490 | 3.1955 | 3.2131 |
| (0.3, 0.167, 0) | 0.5933 | 0.6041 | 0.6298 | 3.1965 | 3.2161 |
| (0, 0, 0.375) | 0.6023 | 0.7415 | 0.7450 | 3.2382 | 3.2632 |
| (0.2, 0.167, 0) | 0.5695 | 0.5964 | 0.6650 | 3.1989 | 3.2200 |
| (0.4, 0, 0) | 0.6084 | 0.6113 | 0.6241 | 3.1991 | 3.2118 |
| (0, 0.083, 0.5) | 0.5944 | 0.7287 | 0.7433 | 3.2418 | 3.2647 |
| (0.2, 0, 0) | 0.5509 | 0.6217 | 0.6822 | 3.2002 | 3.2193 |
| (0, 0.083, 0.375) | 0.5928 | 0.7271 | 0.7422 | 3.2377 | 3.2608 |
| (0.2, 0.333, 0) | 0.5785 | 0.6080 | 0.6449 | 3.2006 | 3.2169 |
| (0, 0.083, −0.375) | 0.5930 | 0.7274 | 0.7410 | 3.2378 | 3.2611 |
| (0, 0, 0.25) | 0.5995 | 0.7377 | 0.7408 | 3.2282 | 3.2540 |
| (0.4, 0.167, 0) | 0.5634 | 0.5998 | 0.6298 | 3.2022 | 3.2154 |
| (0.3, 0.333, 0) | 0.5693 | 0.5780 | 0.6139 | 3.2027 | 3.2179 |
| (0.05, 0, 0.5) | 0.6051 | 0.7317 | 0.7399 | 3.2412 | 3.2648 |
| (0.05, 0.083, 0.5) | 0.5955 | 0.7154 | 0.7387 | 3.2406 | 3.2627 |
| (0.05, 0, 0.375) | 0.6040 | 0.7297 | 0.7380 | 3.2370 | 3.2609 |
| (0, 0.083, 0.25) | 0.5892 | 0.7224 | 0.7379 | 3.2279 | 3.2514 |
| (0.05, 0.083, −0.375) | 0.5946 | 0.7128 | 0.7378 | 3.2366 | 3.2592 |
| (0, 0.083, −0.25) | 0.5899 | 0.7233 | 0.7365 | 3.2279 | 3.2522 |
| (0.05, 0.083, 0.375) | 0.5942 | 0.7145 | 0.7362 | 3.2364 | 3.2588 |
| (0.1, 0.333, 0) | 0.5663 | 0.5953 | 0.6804 | 3.2068 | 3.2192 |
| (0, 0, 0.125) | 0.5959 | 0.7332 | 0.7357 | 3.2180 | 3.2446 |
| (0.5, 0, 0) | 0.5528 | 0.5944 | 0.5944 | 3.2070 | 3.2070 |
| (0.1, 0.167, 0) | 0.5725 | 0.6252 | 0.7076 | 3.2081 | 3.2285 |
| (0.2, 0.5, 0) | 0.5754 | 0.6328 | 0.6328 | 3.2087 | 3.2087 |
| (0.05, 0, 0.25) | 0.6009 | 0.7250 | 0.7339 | 3.2268 | 3.2518 |
| (0.05, 0.083, −0.25) | 0.5916 | 0.7078 | 0.7337 | 3.2266 | 3.2502 |
| (0, 0, 0) | 0.5949 | 0.7311 | 0.7335 | 3.2139 | 3.2406 |
| (0.1, 0, 0) | 0.6036 | 0.6751 | 0.7171 | 3.2093 | 3.2329 |
| (0, 0.083, 0.125) | 0.5859 | 0.7183 | 0.7331 | 3.2179 | 3.2421 |
| (0, 0.167, 0.5) | 0.5765 | 0.6887 | 0.7330 | 3.2404 | 3.2587 |
| (0.1, 0.5, 0) | 0.5751 | 0.6393 | 0.6393 | 3.2104 | 3.2104 |
| (0.5, 0.167, 0) | 0.5388 | 0.5945 | 0.5945 | 3.2105 | 3.2105 |
| (0, 0.083, −0.125) | 0.5862 | 0.7191 | 0.7320 | 3.2179 | 3.2430 |
| (0.4, 0.333, 0) | 0.5334 | 0.5818 | 0.6153 | 3.2107 | 3.2202 |
| (0.3, 0.167, 0.25) | 0.5941 | 0.6046 | 0.6264 | 3.2108 | 3.2301 |
| (0.05, 0.083, 0.25) | 0.5911 | 0.7105 | 0.7317 | 3.2265 | 3.2496 |
| (0.3, 0, 0.25) | 0.6123 | 0.6263 | 0.6506 | 3.2114 | 3.2267 |
| (0, 0.333, 0) | 0.5589 | 0.5940 | 0.6814 | 3.2121 | 3.2201 |
| (0.2, 0.167, 0.25) | 0.5589 | 0.5969 | 0.6666 | 3.2122 | 3.2332 |
| (0, 0.083, 0) | 0.5844 | 0.7166 | 0.7303 | 3.2137 | 3.2387 |
| (0.3, 0.5, 0) | 0.5483 | 0.5963 | 0.5963 | 3.2124 | 3.2124 |
| (0.05, 0.083, 0) | 0.5866 | 0.7024 | 0.7261 | 3.2124 | 3.2368 |
| (0, 0.5, 0) | 0.5791 | 0.6234 | 0.6234 | 3.2125 | 3.2125 |
| (0.3, 0.167, −0.25) | 0.5936 | 0.6048 | 0.6305 | 3.2125 | 3.2296 |
| (0.2, 0.333, 0.25) | 0.5690 | 0.6076 | 0.6455 | 3.2127 | 3.2301 |
| (0.05, 0, 0) | 0.5968 | 0.7184 | 0.7274 | 3.2127 | 3.2386 |
| (0.05, 0, 0.125) | 0.5981 | 0.7206 | 0.7294 | 3.2170 | 3.2424 |
| (0, 0.167, 0) | 0.5732 | 0.6762 | 0.7203 | 3.2135 | 3.2335 |
| (0.05, 0.083, −0.125) | 0.5882 | 0.7036 | 0.7289 | 3.2167 | 3.2410 |
| (0.2, 0.167, −0.25) | 0.5621 | 0.5974 | 0.6730 | 3.2138 | 3.2328 |
| (0, 0.167, 0.25) | 0.5715 | 0.6822 | 0.7287 | 3.2270 | 3.2455 |
| (0.1, 0, 0.5) | 0.6095 | 0.6874 | 0.7286 | 3.2381 | 3.2588 |
| (0.2, 0.333, −0.25) | 0.5665 | 0.6088 | 0.6500 | 3.2146 | 3.2291 |
| (0.2, 0, 0.25) | 0.5484 | 0.6221 | 0.6876 | 3.2152 | 3.2323 |
| (0.4, 0, 0.25) | 0.6087 | 0.6130 | 0.6215 | 3.2153 | 3.2262 |
| (0.05, 0.083, 0.125) | 0.5879 | 0.7054 | 0.7273 | 3.2166 | 3.2403 |
| (0.3, 0.333, 0.25) | 0.5683 | 0.5745 | 0.6082 | 3.2158 | 3.2321 |
| (0, 0.167, −0.25) | 0.5763 | 0.6827 | 0.7254 | 3.2270 | 3.2470 |
| (0.4, 0.167, 0.25) | 0.5641 | 0.5973 | 0.6278 | 3.2174 | 3.2299 |
| (0.5, 0.333, 0) | 0.5350 | 0.6026 | 0.6026 | 3.2178 | 3.2178 |
| (0.3, 0.333, −0.25) | 0.5708 | 0.5770 | 0.6062 | 3.2181 | 3.2310 |
| (0.1, 0.333, 0.25) | 0.5617 | 0.5883 | 0.6854 | 3.2184 | 3.2310 |
| (0.4, 0.5, 0) | 0.5349 | 0.5875 | 0.5875 | 3.2186 | 3.2186 |
| (0.4, 0.167, −0.25) | 0.5624 | 0.5990 | 0.6279 | 3.2187 | 3.2298 |
| (0.1, 0, 0.25) | 0.6063 | 0.6808 | 0.7233 | 3.2236 | 3.2460 |
| (0.1, 0.333, −0.25) | 0.5628 | 0.5966 | 0.6851 | 3.2194 | 3.2311 |
| (0.2, 0.5, 0.25) | 0.5689 | 0.6320 | 0.6339 | 3.2202 | 3.2219 |
| (0.1, 0.167, 0.25) | 0.5752 | 0.6326 | 0.7112 | 3.2213 | 3.2410 |
| (0.1, 0.5, 0.25) | 0.5711 | 0.6394 | 0.6437 | 3.2213 | 3.2223 |
| (0.5, 0.5, 0) | 0.5381 | 0.6078 | 0.6078 | 3.2214 | 3.2214 |
| (0.1, 0.167, −0.25) | 0.5775 | 0.6299 | 0.7153 | 3.2223 | 3.2415 |
| (0.5, 0, 0.25) | 0.5471 | 0.5949 | 0.5949 | 3.2224 | 3.2224 |
| (0, 0.5, 0.25) | 0.5764 | 0.6250 | 0.6287 | 3.2235 | 3.2239 |
| (0.1, 0.167, 0.5) | 0.5795 | 0.6371 | 0.7188 | 3.2353 | 3.2538 |
| (0, 0.333, −0.25) | 0.5581 | 0.5927 | 0.6847 | 3.2241 | 3.2323 |
| (0, 0.333, 0.25) | 0.5651 | 0.5817 | 0.6903 | 3.2242 | 3.2312 |
| (0.3, 0.5, 0.25) | 0.5461 | 0.5882 | 0.5918 | 3.2252 | 3.2272 |
| (0.4, 0.333, 0.25) | 0.5241 | 0.5774 | 0.6126 | 3.2252 | 3.2352 |
| (0.5, 0.167, 0.25) | 0.5340 | 0.5932 | 0.5932 | 3.2258 | 3.2258 |
| (0.5, 0.167, −0.25) | 0.5322 | 0.5947 | 0.5947 | 3.2265 | 3.2265 |
| (0.2, 0.333, 0.5) | 0.5561 | 0.6086 | 0.6506 | 3.2266 | 3.2423 |
| (0.3, 0.167, 0.5) | 0.5943 | 0.6048 | 0.6284 | 3.2266 | 3.2433 |
| (0.4, 0.333, −0.25) | 0.5253 | 0.5769 | 0.6123 | 3.2269 | 3.2347 |
| (0.2, 0.167, 0.5) | 0.5546 | 0.5986 | 0.6745 | 3.2271 | 3.2459 |
| (0.3, 0, 0.5) | 0.6116 | 0.6264 | 0.6524 | 3.2272 | 3.2396 |
| (0.2, 0, 0.5) | 0.5496 | 0.6227 | 0.6926 | 3.2301 | 3.2450 |
| (0.1, 0.333, 0.5) | 0.5582 | 0.5913 | 0.6902 | 3.2311 | 3.2429 |
| (0.3, 0.333, 0.5) | 0.5668 | 0.5752 | 0.6019 | 3.2311 | 3.2453 |
| (0.4, 0, 0.5) | 0.6093 | 0.6141 | 0.6196 | 3.2313 | 3.2403 |
| (0.4, 0.5, 0.25) | 0.5379 | 0.5807 | 0.5824 | 3.2332 | 3.2345 |
| (0.1, 0.5, 0.5) | 0.5553 | 0.6439 | 0.6439 | 3.2333 | 3.2333 |
| (0.5, 0.333, 0.25) | 0.5300 | 0.6014 | 0.6014 | 3.2333 | 3.2333 |
| (0.2, 0.5, 0.5) | 0.5577 | 0.6340 | 0.6340 | 3.2336 | 3.2336 |
| (0.4, 0.167, 0.5) | 0.5634 | 0.5968 | 0.6269 | 3.2337 | 3.2442 |
| (0.5, 0.333, −0.25) | 0.5281 | 0.6018 | 0.6018 | 3.2340 | 3.2340 |
| (0, 0.5, 0.5) | 0.5586 | 0.6304 | 0.6304 | 3.2345 | 3.2345 |
| (0, 0.333, 0.5) | 0.5643 | 0.5810 | 0.6930 | 3.2361 | 3.2429 |
| (0.5, 0.5, 0.25) | 0.5324 | 0.6070 | 0.6070 | 3.2373 | 3.2373 |
| (0.5, 0, 0.5) | 0.5442 | 0.5961 | 0.5961 | 3.2377 | 3.2377 |
| (0.3, 0.5, 0.5) | 0.5417 | 0.5847 | 0.5847 | 3.2398 | 3.2398 |
| (0.4, 0.333, 0.5) | 0.5184 | 0.5718 | 0.6109 | 3.2412 | 3.2496 |
| (0.5, 0.167, 0.5) | 0.5285 | 0.5941 | 0.5941 | 3.2416 | 3.2416 |
| (0.4, 0.5, 0.5) | 0.5308 | 0.5780 | 0.5780 | 3.2487 | 3.2487 |
| (0.5, 0.333, 0.5) | 0.5213 | 0.6014 | 0.6014 | 3.2490 | 3.2490 |
| (0.5, 0.5, 0.5) | 0.5246 | 0.6065 | 0.6065 | 3.2527 | 3.2527 |

BoltzTraP2 returned 0.7473 eV for the valence band's top and 3.1954 eV for the conduction band's bottom. Their difference is a gap of 2.448 eV, against 2.459 eV in the run that relaxed the cell, which had rVV10 and other settings. A semilocal gap is too narrow, and a hybrid functional widens it by mixing in exact exchange. In separate runs in our DFT code, the dielectric-dependent hybrid of r²SCAN made this state's gap 3.955 eV wider than r²SCAN did, so for transport the two sides were moved that much further apart. That matters only for carriers that heat excites across it, and leaves the masses as they are.

A series can swing between its points, so 40 further k-points beside the edges were calculated and kept out of the fit:

| k | V1 calculated | V1 fitted | C1 calculated | C1 fitted |
| --- | --- | --- | --- | --- |
| (−0.007, −0.007, 0.007) | 0.7333 | 0.7333 | 3.2139 | 3.2139 |
| (−0.005, 0.019, −0.039) | 0.7335 | 0.7335 | 3.2143 | 3.2143 |
| (0.019, −0.047, −0.024) | 0.7316 | 0.7317 | 3.2139 | 3.2138 |
| (0.035, 0.038, −0.102) | 0.7316 | 0.7315 | 3.2161 | 3.2161 |
| (−0.007, −0.007, 0.257) | 0.7405 | 0.7408 | 3.2288 | 3.2288 |
| (−0.005, 0.019, 0.211) | 0.7389 | 0.7390 | 3.2246 | 3.2247 |
| (0.019, −0.047, 0.226) | 0.7374 | 0.7375 | 3.2257 | 3.2257 |
| (0.035, 0.038, 0.148) | 0.7317 | 0.7324 | 3.2190 | 3.2190 |
| (−0.007, −0.007, −0.493) | 0.7466 | 0.7471 | 3.2421 | 3.2422 |
| (−0.005, 0.019, 0.461) | 0.7466 | 0.7468 | 3.2417 | 3.2418 |
| (0.019, −0.047, 0.476) | 0.7448 | 0.7448 | 3.2418 | 3.2418 |
| (0.035, 0.038, 0.398) | 0.7406 | 0.7413 | 3.2388 | 3.2388 |
| (−0.007, 0.159, 0.257) | 0.7298 | 0.7298 | 3.2277 | 3.2277 |
| (−0.005, 0.185, 0.211) | 0.7238 | 0.7247 | 3.2235 | 3.2234 |
| (0.019, 0.119, 0.226) | 0.7328 | 0.7327 | 3.2253 | 3.2253 |
| (0.035, 0.205, 0.148) | 0.7165 | 0.7179 | 3.2176 | 3.2176 |
| (−0.007, 0.159, −0.493) | 0.7341 | 0.7339 | 3.2404 | 3.2405 |
| (−0.005, 0.185, 0.461) | 0.7300 | 0.7307 | 3.2395 | 3.2395 |
| (0.019, 0.119, 0.476) | 0.7395 | 0.7390 | 3.2409 | 3.2409 |
| (0.035, 0.205, 0.398) | 0.7250 | 0.7263 | 3.2361 | 3.2359 |
| (0.193, −0.007, 0.007) | 0.6850 | 0.6852 | 3.2008 | 3.2008 |
| (0.195, 0.019, −0.039) | 0.6845 | 0.6844 | 3.2012 | 3.2011 |
| (0.219, −0.047, −0.024) | 0.6732 | 0.6719 | 3.1988 | 3.1989 |
| (0.235, 0.038, −0.102) | 0.6692 | 0.6676 | 3.2009 | 3.2010 |
| (0.193, 0.159, 0.007) | 0.6697 | 0.6695 | 3.1995 | 3.1995 |
| (0.195, 0.185, −0.039) | 0.6660 | 0.6661 | 3.1998 | 3.1997 |
| (0.219, 0.119, −0.024) | 0.6645 | 0.6632 | 3.1984 | 3.1985 |
| (0.235, 0.205, −0.102) | 0.6427 | 0.6445 | 3.2006 | 3.2005 |
| (0.293, −0.007, 0.007) | 0.6507 | 0.6504 | 3.1956 | 3.1956 |
| (0.295, 0.019, −0.039) | 0.6501 | 0.6497 | 3.1962 | 3.1961 |
| (0.319, −0.047, −0.024) | 0.6427 | 0.6433 | 3.1958 | 3.1957 |
| (0.335, 0.038, −0.102) | 0.6406 | 0.6414 | 3.1993 | 3.1990 |
| (0.293, 0.159, 0.007) | 0.6314 | 0.6313 | 3.1962 | 3.1963 |
| (0.295, 0.185, −0.039) | 0.6274 | 0.6283 | 3.1974 | 3.1974 |
| (0.319, 0.119, −0.024) | 0.6358 | 0.6359 | 3.1965 | 3.1964 |
| (0.335, 0.205, −0.102) | 0.6262 | 0.6280 | 3.2026 | 3.2021 |
| (0.393, −0.007, 0.007) | 0.6268 | 0.6267 | 3.1987 | 3.1985 |
| (0.395, 0.019, −0.039) | 0.6263 | 0.6262 | 3.1994 | 3.1992 |
| (0.419, −0.047, −0.024) | 0.6182 | 0.6176 | 3.2009 | 3.2015 |
| (0.435, 0.038, −0.102) | 0.6107 | 0.6105 | 3.2053 | 3.2063 |

Over all the bands, weighted by how near each level is to its edge, the root mean square miss is 1.7 meV. The series doesn't overshoot the calculated edges.

### Valleys and band edges

A valley is a minimum of a band's distance from the gap. Minima with a barrier of under 15 meV between them count as one valley, which is placed at a point of symmetry if it holds one, and its depth is that of its lowest point. These lie within 0.3 eV of their edge. Copies are those that symmetry makes, less any that are joined in that way, and more copies or bands hold more carriers at the same energy.

| Carriers | k | Depth (eV) | Copies | Bands |
| --- | --- | --- | --- | --- |
| holes | (0, 0, 0.5) | 0.000 | 1 | 2 |
| holes | (0.131, 0.5, 0.5) | 0.101 | 2 | 1 |
| holes | (0.345, 0, 0.5) | 0.118 | 2 | 1 |
| holes | (0, 0, 0.5) | 0.137 | 1 | 1 |
| holes | (0.309, 0.125, 0) | 0.168 | 2 | 1 |
| holes | (0, 0.5, 0) | 0.168 | 1 | 1 |
| holes | (0.5, 0, 0) | 0.240 | 1 | 1 |
| holes | (0.191, 0.125, 0.062) | 0.253 | 2 | 1 |
| electrons | (0.5, 0, 0) | 0.000 | 1 | 2 |

The highest valence band is 0.17 eV wide among the calculated points, and the lowest conduction band 0.06 eV.

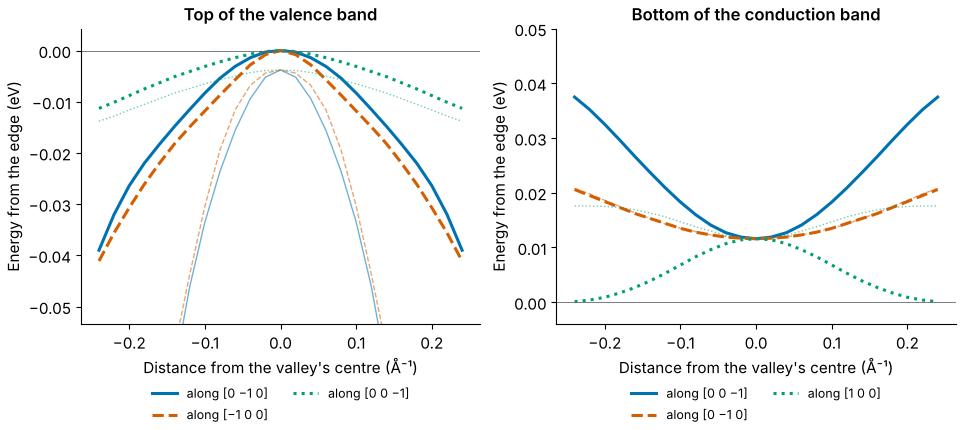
The interpolated bands of Ba2AuF7 (S6) near each edge, in r²SCAN, along the three principal axes of that side's conductivity. Thick lines are the band at the edge, and thin ones any of the next three that come into view. The two panels have their own scales.

The band at the holes' edge, in eV from that edge, through k = (0, 0, 0.5):

| Distance (Å⁻¹) | Along [0 −1 0] | Along [−1 0 0] | Along [0 0 −1] |
| --- | --- | --- | --- |
| −0.24 | −0.0390 | −0.0411 | −0.0113 |
| −0.22 | −0.0320 | −0.0356 | −0.0101 |
| −0.20 | −0.0264 | −0.0307 | −0.0088 |
| −0.18 | −0.0220 | −0.0261 | −0.0075 |
| −0.16 | −0.0183 | −0.0220 | −0.0063 |
| −0.14 | −0.0148 | −0.0182 | −0.0051 |
| −0.12 | −0.0115 | −0.0149 | −0.0041 |
| −0.10 | −0.0083 | −0.0118 | −0.0031 |
| −0.08 | −0.0054 | −0.0087 | −0.0022 |
| −0.06 | −0.0031 | −0.0057 | −0.0014 |
| −0.04 | −0.0014 | −0.0028 | −0.0007 |
| −0.02 | −0.0003 | −0.0008 | −0.0002 |
| 0.00 | 0.0000 | 0.0000 | 0.0000 |
| 0.02 | −0.0003 | −0.0008 | −0.0002 |
| 0.04 | −0.0014 | −0.0028 | −0.0007 |
| 0.06 | −0.0031 | −0.0057 | −0.0014 |
| 0.08 | −0.0054 | −0.0087 | −0.0022 |
| 0.10 | −0.0083 | −0.0118 | −0.0031 |
| 0.12 | −0.0115 | −0.0149 | −0.0041 |
| 0.14 | −0.0148 | −0.0182 | −0.0051 |
| 0.16 | −0.0183 | −0.0220 | −0.0063 |
| 0.18 | −0.0220 | −0.0261 | −0.0075 |
| 0.20 | −0.0264 | −0.0307 | −0.0088 |
| 0.22 | −0.0320 | −0.0356 | −0.0101 |
| 0.24 | −0.0390 | −0.0411 | −0.0113 |

Its rise is its mean move away from the gap at ±0.04 Å⁻¹, and a parabola has m/mₑ = 3.81 eV Å² × k² over that rise. These masses are the fitted series' at this one point, and the next section's average over all the warm carriers. A rise that is smaller than the fit's miss of 1.7 meV gives only a rough one.

| Along | Rise (meV) | Mass (mₑ) |
| --- | --- | --- |
| [0 −1 0] | 1.40 | 4.4 |
| [−1 0 0] | 2.80 | 2.2 |
| [0 0 −1] | 0.70 | 8.7 |

The band at the electrons' edge, in eV from that edge, through k = (0.5, 0, 0):

| Distance (Å⁻¹) | Along [0 0 −1] | Along [0 −1 0] | Along [1 0 0] |
| --- | --- | --- | --- |
| −0.24 | 0.0375 | 0.0206 | 0.0001 |
| −0.22 | 0.0352 | 0.0195 | 0.0004 |
| −0.20 | 0.0325 | 0.0184 | 0.0009 |
| −0.18 | 0.0296 | 0.0173 | 0.0017 |
| −0.16 | 0.0266 | 0.0162 | 0.0027 |
| −0.14 | 0.0237 | 0.0153 | 0.0039 |
| −0.12 | 0.0209 | 0.0144 | 0.0053 |
| −0.10 | 0.0183 | 0.0135 | 0.0068 |
| −0.08 | 0.0160 | 0.0128 | 0.0083 |
| −0.06 | 0.0141 | 0.0123 | 0.0096 |
| −0.04 | 0.0127 | 0.0119 | 0.0107 |
| −0.02 | 0.0119 | 0.0117 | 0.0114 |
| 0.00 | 0.0116 | 0.0116 | 0.0116 |
| 0.02 | 0.0119 | 0.0117 | 0.0114 |
| 0.04 | 0.0127 | 0.0119 | 0.0107 |
| 0.06 | 0.0141 | 0.0123 | 0.0096 |
| 0.08 | 0.0160 | 0.0128 | 0.0083 |
| 0.10 | 0.0183 | 0.0135 | 0.0068 |
| 0.12 | 0.0209 | 0.0144 | 0.0053 |
| 0.14 | 0.0237 | 0.0153 | 0.0039 |
| 0.16 | 0.0266 | 0.0162 | 0.0027 |
| 0.18 | 0.0296 | 0.0173 | 0.0017 |
| 0.20 | 0.0325 | 0.0184 | 0.0009 |
| 0.22 | 0.0352 | 0.0195 | 0.0004 |
| 0.24 | 0.0375 | 0.0206 | 0.0001 |

Its rises and masses are found in the same way. A rise that is smaller than the fit's miss gives only a rough mass.

| Along | Rise (meV) | Mass (mₑ) |
| --- | --- | --- |
| [0 0 −1] | 1.10 | 5.5 |
| [0 −1 0] | 0.30 | 20 |
| [1 0 0] | −0.90 | bends towards the gap |

### Effective masses

The mass that counts for conduction averages over every valley and band that the carriers occupy. With one time τ between collisions, σ = ne²τ/m, so the calculated σ/τ and n give the tensor 1/m without any knowledge of τ.

For holes at 300 K, BoltzTraP2 returned these densities and conductivities, with σ/τ in 10¹⁶ S/(m s):

| Fermi level into the band (eV) | Holes per cm³ | xx | xy | xz | yy | yz | zz |
| --- | --- | --- | --- | --- | --- | --- | --- |
| −0.280 | 1.27×10¹⁶ | 0.0003 | 0.0000 | −0.0007 | 0.0084 | 0.0000 | 0.0089 |
| −0.260 | 2.76×10¹⁶ | 0.0007 | 0.0000 | −0.0014 | 0.0183 | 0.0000 | 0.0194 |
| −0.240 | 5.98×10¹⁶ | 0.0016 | 0.0000 | −0.0031 | 0.0397 | 0.0000 | 0.0420 |
| −0.220 | 1.30×10¹⁷ | 0.0035 | 0.0000 | −0.0067 | 0.0860 | 0.0000 | 0.0911 |
| −0.200 | 2.81×10¹⁷ | 0.0076 | 0.0000 | −0.0145 | 0.1864 | 0.0000 | 0.1976 |
| −0.180 | 6.09×10¹⁷ | 0.0164 | 0.0000 | −0.0315 | 0.4039 | 0.0000 | 0.4282 |
| −0.160 | 1.32×10¹⁸ | 0.0355 | 0.0000 | −0.0682 | 0.8752 | 0.0000 | 0.9278 |
| −0.140 | 2.86×10¹⁸ | 0.0769 | 0.0000 | −0.1477 | 1.8952 | 0.0000 | 2.0094 |
| −0.120 | 6.19×10¹⁸ | 0.1661 | 0.0000 | −0.3196 | 4.0995 | 0.0000 | 4.3471 |
| −0.100 | 1.34×10¹⁹ | 0.3573 | 0.0000 | −0.6900 | 8.8456 | 0.0000 | 9.3831 |
| −0.080 | 2.87×10¹⁹ | 0.7617 | 0.0000 | −1.4823 | 18.9871 | 0.0000 | 20.1556 |
| −0.060 | 6.12×10¹⁹ | 1.5946 | 0.0000 | −3.1529 | 40.3128 | 0.0000 | 42.8594 |

Between those rows, the 1.0×10¹⁷ holes per cm³ of a net doping of 10¹⁷ have this σ/τ, in the same unit:

```
    0.002693     0.000000    -0.005168
    0.000000     0.066306     0.000000
   -0.005168     0.000000     0.070295
```

Dividing by ne²/mₑ = 0.2818, also in that unit, gives 1/m in 1/mₑ:

```
    0.00956     0.00000    -0.01834
    0.00000     0.23530     0.00000
   -0.01834     0.00000     0.24945
```

Its principal masses are 4.0 along [0 1 0], 4.2 along [1 0 0] and over 30 along [0 0 1]. The conductivity mass of grains side by side is their harmonic mean, 6.07 mₑ. The Fermi level lies 0.227 eV from the edge, inside the gap, where one parabolic band of free electrons would hold 3.90×10¹⁵ per cm³. The density-of-states mass is therefore (1.00×10¹⁷/3.90×10¹⁵)^(2/3) = 8.70 mₑ.

With four different tenths of the k-points left out of the fit, though never the two at the edges, the conductivity mass is 6.041, 6.141, 6.066 and 6.012. Its largest change, 0.072 mₑ, is taken as the error from the sampling.

For electrons at 300 K, BoltzTraP2 returned these densities and conductivities, with σ/τ in 10¹⁶ S/(m s):

| Fermi level into the band (eV) | Electrons per cm³ | xx | xy | xz | yy | yz | zz |
| --- | --- | --- | --- | --- | --- | --- | --- |
| −0.330 | 1.21×10¹⁶ | 0.0015 | 0.0000 | 0.0000 | 0.0003 | 0.0000 | 0.0003 |
| −0.310 | 2.61×10¹⁶ | 0.0033 | 0.0000 | −0.0001 | 0.0006 | 0.0000 | 0.0006 |
| −0.290 | 5.66×10¹⁶ | 0.0071 | 0.0000 | −0.0001 | 0.0013 | 0.0000 | 0.0014 |
| −0.270 | 1.23×10¹⁷ | 0.0153 | 0.0000 | −0.0003 | 0.0029 | 0.0000 | 0.0030 |
| −0.250 | 2.66×10¹⁷ | 0.0332 | 0.0000 | −0.0007 | 0.0062 | 0.0000 | 0.0066 |
| −0.230 | 5.77×10¹⁷ | 0.0719 | 0.0000 | −0.0015 | 0.0134 | 0.0000 | 0.0142 |
| −0.210 | 1.25×10¹⁸ | 0.1558 | 0.0000 | −0.0032 | 0.0291 | 0.0000 | 0.0308 |
| −0.190 | 2.71×10¹⁸ | 0.3376 | 0.0000 | −0.0070 | 0.0631 | 0.0000 | 0.0667 |
| −0.170 | 5.87×10¹⁸ | 0.7314 | 0.0000 | −0.0151 | 0.1366 | 0.0000 | 0.1446 |
| −0.150 | 1.27×10¹⁹ | 1.5833 | 0.0000 | −0.0328 | 0.2958 | 0.0000 | 0.3130 |
| −0.130 | 2.75×10¹⁹ | 3.4223 | 0.0000 | −0.0708 | 0.6392 | 0.0000 | 0.6766 |
| −0.110 | 5.95×10¹⁹ | 7.3732 | 0.0000 | −0.1523 | 1.3765 | 0.0000 | 1.4579 |

Between those rows, the 1.0×10¹⁷ electrons per cm³ of a net doping of 10¹⁷ have this σ/τ, in the same unit:

```
    0.012460     0.000000    -0.000258
    0.000000     0.002328     0.000000
   -0.000258     0.000000     0.002463
```

Dividing by ne²/mₑ = 0.2818, also in that unit, gives 1/m in 1/mₑ:

```
    0.04422     0.00000    -0.00092
    0.00000     0.00826     0.00000
   -0.00092     0.00000     0.00874
```

Its principal masses are 23 along [0 0 1], over 30 along [0 1 0] and over 30 along [1 0 0]. The conductivity mass of grains side by side is their harmonic mean, 49.0 mₑ, which says only that the band is flat and its carriers are localised. The Fermi level lies 0.275 eV from the edge, inside the gap, where one parabolic band of free electrons would hold 5.95×10¹⁴ per cm³. The density-of-states mass is therefore (1.00×10¹⁷/5.95×10¹⁴)^(2/3) = 30.5 mₑ.

With four different tenths of the k-points left out of the fit, though never the two at the edges, the conductivity mass is 49.03, 49.11, 49.20 and 49.64. Its largest change, 0.63 mₑ, is taken as the error from the sampling. BoltzTraP2's four fits and sums, for both carriers, took 21 s on 4 CPUs (AMD EPYC).

Hotter carriers reach further from the edge, where a band is no longer a parabola and other valleys begin:

| Carriers | T (K) | Lightest | Middle | Heaviest | Conductivity mass | Density-of-states mass |
| --- | --- | --- | --- | --- | --- | --- |
| holes | 300 | 3.99 | 4.25 | over 30 | 6.07 | 8.70 |
| holes | 600 | 6.98 | 7.72 | over 30 | 10.9 | 9.93 |
| holes | 900 | 11.2 | 12.2 | over 30 | 17.2 | 10.7 |
| electrons | 300 | 22.6 | over 30 | over 30 | over 30 | over 30 |
| electrons | 600 | over 30 | over 30 | over 30 | over 30 | 21.3 |
| electrons | 900 | over 30 | over 30 | over 30 | over 30 | 16.0 |

### The undoped crystal

A band holds carriers as N = 2(m kT/2πħ²)^(3/2) levels at its edge would, with m the density-of-states mass above. Heat then excites nᵢ = √(N_c N_v) exp(−E_g/2kT) of each kind. The gap is 2.448 + 3.955 = 6.403 eV, with the correction from the dielectric-dependent hybrid of r²SCAN, and is kept at its value for atoms at rest. Hybrids differ in how much exact exchange they mix in, and so in the gap. In the calculation of this polymorph's optics, HSE06 widens it by 4.003 − 2.456 = 1.547 eV. That would multiply nᵢ at 300 K by exp((3.955 − 1.547) eV/2kT), which is about 1.7×10²⁰, and shows how uncertain nᵢ is.

| T (K) | N_c (per cm³) | N_v (per cm³) | E_g/2kT | nᵢ (per cm³) | Fermi level above the valence top (eV) |
| --- | --- | --- | --- | --- | --- |
| 300 | 4.22×10²¹ | 6.44×10²⁰ | 123.84 | 2.71×10⁻³³ | 3.177 |
| 600 | 6.97×10²¹ | 2.22×10²¹ | 61.92 | 5.05×10⁻⁶ | 3.172 |
| 900 | 8.36×10²¹ | 4.54×10²¹ | 41.28 | 7270 | 3.178 |

### Limits

A mass's error bar is its largest change when a tenth of the k-points is left out of the fit. That covers the sampling alone, and not the functional or the model. Two of the holes' bands meet within 0.1 eV of the edge. The series rounds such a crossing, which can move the mass by more than its error bar. Spin–orbit coupling is left out of S6, though heavy elements make up much of a band edge in the run that relaxed the cell, so that side's mass is uncertain. No Boltzmann mobility is given for holes. The holes' conductivity mass is over 3 electron masses, so they would go only about an atomic spacing between collisions, and band transport doesn't describe them. No Boltzmann mobility is given for electrons. The electrons' conductivity mass is over 3 electron masses, so they would go only about an atomic spacing between collisions, and band transport doesn't describe them. Whether the crystal can be doped is a question for its defects.

## Thermoelectric transport in Ba2AuF7 (S6)

The bands are VASP's, in r²SCAN, with a Hubbard U where the polymorph has one.

The values are those of state S6, which stands for the polymorph. The bands, and any rates of scattering, are those of the calculation of the carriers.

### From the bands alone

The Seebeck coefficient S is the mean entropy that a carrier takes with it, over its charge. It depends on how the time between collisions changes with energy, and not on its size, so with few carriers, all of one kind, the bands nearly settle it. Rigid bands are filled to each doping. Two simple models show how much it hangs on the scattering: one time for all carriers, and a rate in proportion to the density of states, as sound waves give. σ/τ is the conductivity for each second of that one time. A mean S is tr(σS)/tr σ, in which each direction counts by its conductivity, so off-diagonal terms can put it outside the three entries shown. The second model's rate can turn the sign of S, which is that model's doing and no prediction. Where heat excites about as many carriers as the doping gives, electrons and holes cancel in S, which then hangs on the gap and on the ratio of their times.

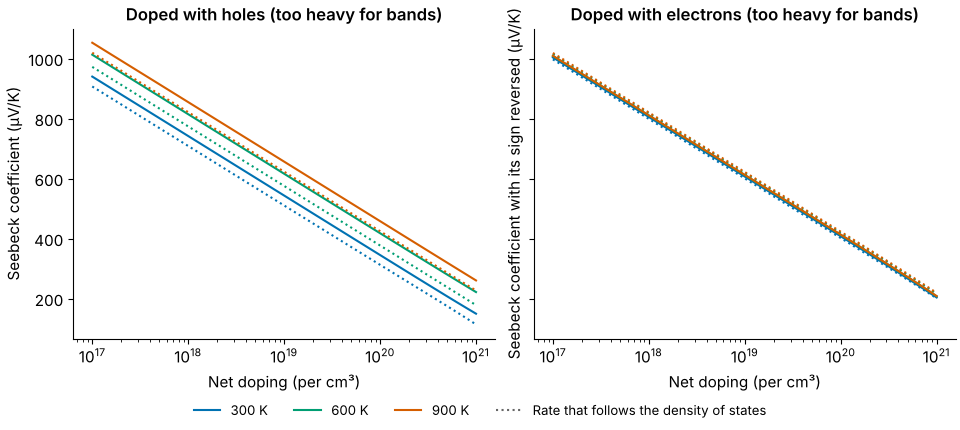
The Seebeck coefficient of Ba2AuF7 (S6) from its bands alone, for grains side by side. Solid lines give every carrier the same time between collisions, and dotted ones a rate of scattering in proportion to the density of states. Where the carriers are too heavy for bands, the values are only formal.

With holes, which are too heavy for band transport, so that these are formal values, BoltzTraP2's sums give the following, with S in μV/K:

| T (K) | Net doping per cm³ | Fermi level into the band (eV) | S xx | S yy | S zz | Mean S | Mean S in the second model | σ/τ (S/(m s)) |
| --- | --- | --- | --- | --- | --- | --- | --- | --- |
| 300 | 10¹⁷ | −0.227 | +870 | +937 | +945 | +940 | +907 | 4.64×10¹⁴ |
| 300 | 3×10¹⁷ | −0.198 | +776 | +842 | +851 | +845 | +812 | 1.39×10¹⁵ |
| 300 | 10¹⁸ | −0.167 | +672 | +739 | +747 | +742 | +709 | 4.64×10¹⁵ |
| 300 | 3×10¹⁸ | −0.139 | +577 | +644 | +652 | +647 | +614 | 1.39×10¹⁶ |
| 300 | 10¹⁹ | −0.108 | +474 | +540 | +549 | +543 | +510 | 4.64×10¹⁶ |
| 300 | 3×10¹⁹ | −0.079 | +379 | +446 | +454 | +449 | +416 | 1.39×10¹⁷ |
| 300 | 10²⁰ | −0.047 | +276 | +342 | +350 | +345 | +313 | 4.60×10¹⁷ |
| 300 | 3×10²⁰ | −0.016 | +184 | +248 | +256 | +251 | +219 | 1.35×10¹⁸ |
| 300 | 10²¹ | +0.025 | +94 | +147 | +153 | +150 | +114 | 4.17×10¹⁸ |
| 600 | 10¹⁷ | −0.517 | +1010 | +1013 | +1013 | +1013 | +972 | 2.60×10¹⁴ |
| 600 | 3×10¹⁷ | −0.461 | +916 | +919 | +918 | +918 | +878 | 7.78×10¹⁴ |
| 600 | 10¹⁸ | −0.398 | +812 | +815 | +814 | +815 | +774 | 2.59×10¹⁵ |
| 600 | 3×10¹⁸ | −0.342 | +717 | +720 | +720 | +720 | +679 | 7.78×10¹⁵ |
| 600 | 10¹⁹ | −0.279 | +614 | +616 | +616 | +616 | +575 | 2.59×10¹⁶ |
| 600 | 3×10¹⁹ | −0.222 | +519 | +522 | +521 | +522 | +481 | 7.76×10¹⁶ |
| 600 | 10²⁰ | −0.160 | +417 | +418 | +418 | +418 | +377 | 2.57×10¹⁷ |
| 600 | 3×10²⁰ | −0.101 | +326 | +324 | +323 | +324 | +282 | 7.55×10¹⁷ |
| 600 | 10²¹ | −0.035 | +234 | +223 | +221 | +222 | +178 | 2.34×10¹⁸ |
| 900 | 10¹⁷ | −0.832 | +1076 | +1055 | +1050 | +1053 | +1019 | 1.64×10¹⁴ |
| 900 | 3×10¹⁷ | −0.746 | +982 | +961 | +955 | +958 | +925 | 4.91×10¹⁴ |
| 900 | 10¹⁸ | −0.653 | +879 | +857 | +852 | +855 | +821 | 1.64×10¹⁵ |
| 900 | 3×10¹⁸ | −0.568 | +786 | +763 | +757 | +760 | +727 | 4.91×10¹⁵ |
| 900 | 10¹⁹ | −0.474 | +682 | +659 | +654 | +657 | +623 | 1.63×10¹⁶ |
| 900 | 3×10¹⁹ | −0.389 | +587 | +564 | +559 | +562 | +528 | 4.90×10¹⁶ |
| 900 | 10²⁰ | −0.295 | +484 | +461 | +455 | +458 | +425 | 1.62×10¹⁷ |
| 900 | 3×10²⁰ | −0.209 | +391 | +366 | +361 | +364 | +330 | 4.80×10¹⁷ |
| 900 | 10²¹ | −0.112 | +291 | +263 | +257 | +261 | +227 | 1.52×10¹⁸ |

With four different tenths of the k-points left out of the fit, the mean S at 300 K and 10¹⁹ holes per cm³ is +542.3, +540.0, +542.2 and +542.5.

With electrons, which are too heavy for band transport, so that these are formal values, BoltzTraP2's sums give the following, with S in μV/K:

| T (K) | Net doping per cm³ | Fermi level into the band (eV) | S xx | S yy | S zz | Mean S | Mean S in the second model | σ/τ (S/(m s)) |
| --- | --- | --- | --- | --- | --- | --- | --- | --- |
| 300 | 10¹⁷ | −0.275 | −1004 | −1000 | −1008 | −1004 | −997 | 5.75×10¹³ |
| 300 | 3×10¹⁷ | −0.247 | −909 | −905 | −913 | −909 | −903 | 1.73×10¹⁴ |
| 300 | 10¹⁸ | −0.216 | −805 | −801 | −810 | −805 | −799 | 5.75×10¹⁴ |
| 300 | 3×10¹⁸ | −0.187 | −710 | −707 | −715 | −711 | −704 | 1.72×10¹⁵ |
| 300 | 10¹⁹ | −0.156 | −607 | −603 | −611 | −607 | −600 | 5.75×10¹⁵ |
| 300 | 3×10¹⁹ | −0.128 | −512 | −508 | −516 | −512 | −506 | 1.72×10¹⁶ |
| 300 | 10²⁰ | −0.096 | −408 | −404 | −412 | −408 | −402 | 5.70×10¹⁶ |
| 300 | 3×10²⁰ | −0.068 | −312 | −308 | −317 | −312 | −307 | 1.68×10¹⁷ |
| 300 | 10²¹ | −0.034 | −203 | −201 | −209 | −204 | −201 | 5.24×10¹⁷ |
| 600 | 10¹⁷ | −0.577 | −1008 | −1008 | −1012 | −1008 | −1015 | 2.94×10¹³ |
| 600 | 3×10¹⁷ | −0.520 | −913 | −913 | −917 | −914 | −920 | 8.81×10¹³ |
| 600 | 10¹⁸ | −0.458 | −809 | −809 | −813 | −810 | −817 | 2.94×10¹⁴ |
| 600 | 3×10¹⁸ | −0.401 | −715 | −715 | −718 | −715 | −722 | 8.81×10¹⁴ |
| 600 | 10¹⁹ | −0.338 | −611 | −611 | −615 | −611 | −618 | 2.93×10¹⁵ |
| 600 | 3×10¹⁹ | −0.282 | −516 | −516 | −520 | −517 | −523 | 8.79×10¹⁵ |
| 600 | 10²⁰ | −0.219 | −412 | −412 | −416 | −412 | −419 | 2.91×10¹⁶ |
| 600 | 3×10²⁰ | −0.161 | −316 | −316 | −320 | −316 | −324 | 8.59×10¹⁶ |
| 600 | 10²¹ | −0.096 | −207 | −207 | −211 | −208 | −216 | 2.69×10¹⁷ |
| 900 | 10¹⁷ | −0.879 | −1009 | −1009 | −1012 | −1009 | −1019 | 1.97×10¹³ |
| 900 | 3×10¹⁷ | −0.794 | −914 | −915 | −917 | −915 | −924 | 5.90×10¹³ |
| 900 | 10¹⁸ | −0.700 | −810 | −811 | −813 | −811 | −820 | 1.97×10¹⁴ |
| 900 | 3×10¹⁸ | −0.615 | −716 | −716 | −718 | −716 | −726 | 5.90×10¹⁴ |
| 900 | 10¹⁹ | −0.522 | −612 | −612 | −615 | −612 | −622 | 1.96×10¹⁵ |
| 900 | 3×10¹⁹ | −0.436 | −517 | −517 | −520 | −518 | −527 | 5.89×10¹⁵ |
| 900 | 10²⁰ | −0.343 | −413 | −413 | −416 | −413 | −423 | 1.95×10¹⁶ |
| 900 | 3×10²⁰ | −0.256 | −317 | −317 | −320 | −317 | −327 | 5.75×10¹⁶ |
| 900 | 10²¹ | −0.158 | −208 | −208 | −211 | −208 | −219 | 1.81×10¹⁷ |

With four different tenths of the k-points left out of the fit, the mean S at 300 K and 10¹⁹ electrons per cm³ is −606.8, −606.7, −606.6 and −607.5.

### Limits

The error bar on a Seebeck coefficient from the bands alone is its largest change when a tenth of the k-points is left out of the fit. That covers the sampling alone, and not the functional or the model. Two of the holes' bands meet within 0.1 eV of the edge. The series rounds such a crossing, which can move the mass by more than its error bar. Spin–orbit coupling is left out of S6, though heavy elements make up much of a band edge in the run that relaxed the cell, so that side's mass is uncertain. No power factor is given for holes. The holes' conductivity mass is over 3 electron masses, so they would go only about an atomic spacing between collisions, and band transport doesn't describe them. No power factor is given for electrons. The electrons' conductivity mass is over 3 electron masses, so they would go only about an atomic spacing between collisions, and band transport doesn't describe them. The holes are so heavy that they may hop, and the Seebeck coefficient of a band then doesn't apply. The electrons are so heavy that they may hop, and the Seebeck coefficient of a band then doesn't apply. The bands are taken as rigid, and as they are at 0 K. Whether the crystal can be doped so far, or survives these temperatures, isn't decided here.
